# Simulated properties of K4TaNbVSbO12, polymorph S14 (part 3 of 3)

The nominal charges in K4TaNbVSbO12 are K +1, Ta +5, Nb +5, V +5, Sb +5 and O -2. A structure search gave the polymorphs and their orderings their names. “The learned potential” is the interatomic potential of that search. PET-MAD and PET-OMat are open learned potentials, and are named wherever they're used. These logs supplement a report on the compound, whose other calculations supply the inputs that aren't derived here.

S39, an ordered state of polymorph S14, as relaxed in r²SCAN+rVV10 with no U, in fractional coordinates:
Cm; a 16.946, b 5.617, c 15.573, α 90.0, β 90.0, γ 90.0
K 2a 0.500 0.000 0.996
K 2a 0.163 0.000 0.742
K 2a 0.162 0.000 0.503
K 2a 0.166 0.000 0.250
K 2a 0.333 0.500 0.995
K 2a 0.495 0.000 0.743
K 2a 0.495 0.000 0.503
K 2a 0.000 0.500 0.251
K 2a 0.167 0.000 0.996
K 2a 0.329 0.500 0.743
K 2a 0.329 0.500 0.503
K 2a 0.333 0.500 0.250
Ta 2a 0.332 0.000 0.378
Ta 2a 0.166 0.500 0.867
Ta 2a 0.500 0.500 0.123
Nb 2a 0.333 0.000 0.868
Nb 2a 0.167 0.500 0.123
Nb 2a 0.499 0.500 0.378
V 2a 0.480 0.500 0.624
V 2a 0.314 0.000 0.623
V 2a 0.147 0.500 0.622
Sb 2a 0.500 0.500 0.868
Sb 2a 0.333 0.000 0.123
Sb 2a 0.166 0.500 0.378
O 2a 0.333 0.000 0.996
O 4b 0.417 0.748 0.868
O 2a 0.004 0.000 0.740
O 4b 0.419 0.734 0.623
O 2a 0.001 0.000 0.506
O 4b 0.250 0.250 0.378
O 2a 0.334 0.000 0.251
O 4b 0.250 0.249 0.123
O 2a 0.167 0.500 0.996
O 4b 0.249 0.250 0.868
O 2a 0.335 0.000 0.741
O 4b 0.253 0.233 0.623
O 2a 0.336 0.000 0.505
O 4b 0.083 0.749 0.378
O 2a 0.166 0.500 0.251
O 4b 0.083 0.750 0.123
O 2a 0.000 0.000 0.995
O 4b 0.083 0.750 0.868
O 2a 0.169 0.500 0.740
O 4b 0.086 0.733 0.623
O 2a 0.171 0.500 0.506
O 4b 0.416 0.749 0.378
O 2a 0.000 0.000 0.250
O 4b 0.417 0.750 0.123
K has 12 O at 2.69–2.97 Å; Ta has 6 O at 1.98–2.01 Å; Nb has 6 O at 1.97–2.00 Å; V has 4 O at 1.67–1.88 Å; Sb has 6 O at 1.98–1.99 Å.
By those neighbours, the K polyhedra share corners and faces with one another and form a three-dimensional network; no two Ta share an anion; no two Nb share an anion; no two V share an anion; no two Sb share an anion. All the bonds between cations and anions together form a three-dimensional network.

A calculation below may use another cell or other axes, or relax the structure again.

## Dopants and hydrogen in polymorph S14 of K₄TaNbVSbO₁₂

### The set-up

A dopant is useful if it takes a site as an ion of another charge, and leaves its spare electron or hole in a band. For each of the crystal's ions, the ion of one charge more or less that is nearest to it in tabulated radius, from a list of common dopants, was tried where one was near enough. Hydrogen, which gets into most crystals, was put between the sites.

The supercell of 120 atoms, the settings of VASP's r²SCAN+rVV10, the formation energy and the crystal's chemical potentials are those of the native point defects. There the perfect cell's energy was −1522.7494 eV, and HSE06's band edges gave E_v = −0.052 eV and a gap of 3.52 eV.

### The dopants' chemical potentials

Each dopant is as rich as it can be without forming its pure element, or one of a few of its binaries with the crystal's elements. Unlike the crystal's own competing phases, these keep their calculated energies. Its other compounds weren't calculated, and any that form first would raise its formation energy, so these values favour dissolving it. The transition levels don't depend on that. A substitute was tried ionised and neutral, and with one more carrier if the neutral one kept its first, since two carriers together can be cheaper than one.

VASP's last line for each pure dopant is this, with the cell that it's for.

```
Ge2     1 F= -.27570389E+02 E0= -.27570388E+02  d E =-.188582E-05
Ti3     1 F= -.38146896E+02 E0= -.38141711E+02  d E =-.103708E-01
W1      1 F= -.51384780E+02 E0= -.51384400E+02  d E =-.758999E-03
Ba2     1 F= -.52395586E+02 E0= -.52390781E+02  d E =-.961062E-02
H2      1 F= -.68199768E+01 E0= -.68199768E+01  d E =-.303716E-40
```

So for each atom they have −13.7852 eV for Ge, −12.7139 eV for Ti, −51.3844 eV for W, −26.1954 eV for Ba and −3.4100 eV for H.

For the binaries it printed these.

```
Ge2O4       1 F= -.61935988E+02 E0= -.61935988E+02  d E =-.250723E-17
Ti2O4       1 F= -.68487435E+02 E0= -.68487435E+02  d E =-.803942E-52
Ti6O10      1 F= -.18584484E+03 E0= -.18582203E+03  d E =-.456077E-01  mag=     3.4111
Ti4O6       1 F= -.11733633E+03 E0= -.11733001E+03  d E =-.126399E-01
W4O12       1 F= -.31034371E+03 E0= -.31034371E+03  d E =-.831837E-52
W4O8        1 F= -.27681907E+03 E0= -.27681461E+03  d E =-.892640E-02
Ba1O1       1 F= -.37453934E+02 E0= -.37453934E+02  d E =-.368773E-23
Ba1O2       1 F= -.43996353E+02 E0= -.43996353E+02  d E =-.611384E-14
K1H1        1 F= -.97213915E+01 E0= -.97213915E+01  d E =-.415489E-13
Ta2H1       1 F= -.10081411E+03 E0= -.10081091E+03  d E =-.640012E-02
Nb1H2       1 F= -.32155070E+02 E0= -.32152262E+02  d E =-.561627E-02
V1H2        1 F= -.21384767E+02 E0= -.21381879E+02  d E =-.577471E-02  mag=    -0.0005
V2H1        1 F= -.31629300E+02 E0= -.31625224E+02  d E =-.815114E-02
H8O4        1 F= -.62948290E+02 E0= -.62948290E+02  d E =-.252771E-42
```

A binary D_m X_n with a formation energy ΔH from the pure elements allows at most Δμ(D) = (ΔH − n Δμ(X))/m.

| Binary | ΔH (eV for its formula) | Most Δμ of the dopant, O-rich (eV) | Most Δμ of the dopant, O-poor (eV) |
|---|---|---|---|
| GeO₂ | −5.83 | −5.88 | −1.59 |
| TiO₂ | −10.18 | −10.22 | −5.93 |
| Ti₃O₅ | −26.39 | −8.83 | −5.26 |
| Ti₂O₃ | −16.21 | −8.14 | −4.92 |
| WO₃ | −9.17 | −9.24 | −2.81 |
| WO₂ | −6.47 | −6.51 | −2.22 |
| BaO | −5.58 | −5.61 | −3.46 |
| BaO₂ | −6.45 | −6.49 | −2.20 |
| KH | −0.60 | 2.93 | 1.75 |
| Ta₂H | −0.57 | 22.25 | 11.74 |
| NbH₂ | −0.80 | 4.67 | 2.04 |
| VH₂ | −0.75 | 4.23 | 1.61 |
| V₂H | −0.59 | 17.84 | 7.33 |
| H₂O | −3.24 | −1.63 | −0.56 |

The lowest limit counts, and the pure element's is 0.

| Dopant | Δμ, O-rich (eV) | Δμ, O-poor (eV) |
|---|---|---|
| Ge | −5.88, by GeO₂ | −1.59, by GeO₂ |
| Ti | −10.22, by TiO₂ | −5.93, by TiO₂ |
| W | −9.24, by WO₃ | −2.81, by WO₃ |
| Ba | −6.49, by BaO₂ | −3.46, by BaO |
| H | −1.63, by H₂O | −0.56, by H₂O |

### Choosing each dopant's site

Each was first relaxed on every distinct site, neutral, in the potential PET-MAD, which returned these energies in eV. A star marks a relaxation that hadn't ended. An element's distinct sites are numbered, and so are the voids between the atoms, the widest first.

| Dopant | Sites |
|---|---|
| Ge-on-V substitute | V1 −926.837; V2 −926.844; V3 −926.778 |
| Ti-on-Sb substitute | Sb1 −942.965; Sb2 −942.891; Sb3 −942.963 |
| W-on-Sb substitute | Sb1 −946.627; Sb2 −946.551; Sb3 −946.642 |
| Ba-on-K substitute | K1 −938.957; K2 −938.958; K3 −938.940; K4 −938.986; K5 −938.988; K6 −938.947; K7 −938.979; K8 −939.011; K9 −939.003; K10 −938.968; K11 −938.945; K12 −938.953 |
| Ti-on-Nb substitute | Nb1 −931.921; Nb2 −931.890; Nb3 −931.931 |
| Ti-on-Ta substitute | Ta1 −930.999; Ta2 −930.995; Ta3 −930.930 |
| H interstitial | void 1 −938.695; void 2 −938.500; void 3 −938.641; void 4 −938.675; void 5 −938.587; void 6 −938.614; void 7 −938.586; void 8 −938.494 |

Together these 35 relaxations took 2 min of wall time on 60 CPU cores.

### The dopants, one by one

Each cell's orbitals, correction and error bar are found as for the native defects.

#### The Ge-on-V substitute, on site V2

##### Charge +1, with two parallel spins

VASP printed this energy after each step of the relaxation, in eV, and then these last iterations.

```
   1 F= -.15181914E+04 E0= -.15181861E+04  d E =-.104773E-01  mag=     2.0000
   1 F= -.15182834E+04 E0= -.15182833E+04  d E =-.151828E+04  mag=     2.0000
   2 F= -.15183102E+04 E0= -.15183102E+04  d E =-.151831E+04  mag=     2.0000
   3 F= -.15183509E+04 E0= -.15183509E+04  d E =-.151835E+04  mag=     2.0000
   4 F= -.15183838E+04 E0= -.15183838E+04  d E =-.151838E+04  mag=     2.0000
   5 F= -.15184273E+04 E0= -.15184273E+04  d E =-.151843E+04  mag=     2.0000
   6 F= -.15184701E+04 E0= -.15184701E+04  d E =-.151847E+04  mag=     2.0000
   7 F= -.15185006E+04 E0= -.15185006E+04  d E =-.151850E+04  mag=     2.0000
   8 F= -.15185127E+04 E0= -.15185127E+04  d E =-.151851E+04  mag=     2.0000
   9 F= -.15185117E+04 E0= -.15185117E+04  d E =-.151851E+04  mag=     2.0000
  10 F= -.15185282E+04 E0= -.15185282E+04  d E =-.151853E+04  mag=     2.0000
  11 F= -.15185313E+04 E0= -.15185313E+04  d E =-.151853E+04  mag=     2.0000
  12 F= -.15185337E+04 E0= -.15185337E+04  d E =-.151853E+04  mag=     2.0000
  13 F= -.15185343E+04 E0= -.15185343E+04  d E =-.151853E+04  mag=     2.0000
  14 F= -.15185349E+04 E0= -.15185349E+04  d E =-.151853E+04  mag=     2.0000
  15 F= -.15185344E+04 E0= -.15185344E+04  d E =-.151853E+04  mag=     2.0000
  16 F= -.15185351E+04 E0= -.15185351E+04  d E =-.151854E+04  mag=     2.0000
   1 F= -.15185347E+04 E0= -.15185347E+04  d E =-.609305E-23  mag=     2.0000

       N       E                     dE             d eps       ncg     rms          rms(c)
...
DAV:   6    -0.151854051493E+04    0.61712E-03   -0.30335E-02  2368   0.420E-01    0.368E-01
DAV:   7    -0.151853771746E+04    0.27975E-02   -0.52764E-03  1960   0.223E-01    0.173E-01
DAV:   8    -0.151853542401E+04    0.22935E-02   -0.54807E-03  1984   0.242E-01    0.109E-01
DAV:   9    -0.151853453647E+04    0.88754E-03   -0.37805E-03  1992   0.242E-01    0.965E-02
DAV:  10    -0.151853467888E+04   -0.14241E-03   -0.54838E-03  2176   0.170E-01    0.136E-01
DAV:  11    -0.151853467697E+04    0.19035E-05   -0.53282E-04  1096   0.545E-02
   1 F= -.15185347E+04 E0= -.15185347E+04  d E =-.609305E-23  mag=     2.0000

  free  energy   TOTEN  =     -1518.53467697 eV
  energy  without entropy=    -1518.53467697  energy(sigma->0) =    -1518.53467697
```

It has 2 holes more than the nominal charges would give. It started from the neutral state's atoms. In 18 steps F fell by 0.34 eV, E0 ended at −1518.5347 eV, and the largest force ended at 0.035 eV/Å. The cell's moment was held at 2.00 μB. The relaxation and the second sampling of k took 62 min of wall time on 16 CPU cores.

Its atoms are O 1 to 72, K 73 to 96, V 97 to 101, Ge 102, Nb 103 to 108, Sb 109 to 114 and Ta 115 to 120. These are the relaxed atoms nearest to the defect, and any others that moved far or hold much spin, with the moments that VASP found in their spheres.

| Atom | From the defect (Å) | Offset x, y, z (Å) | Moved (Å) | Moment (μB) |
|---|---|---|---|---|
| Ge102 (the defect's) | 0.00 | 0.00 0.00 0.00 | 0.33 | −0.03 |
| O55 | 1.83 | 0.05 0.00 1.83 | 0.08 | 0.10 |
| O52 | 1.83 | 0.07 0.00 −1.83 | 0.10 | 0.13 |
| O53 | 1.92 | 1.33 1.38 −0.01 | 0.07 | 0.64 |
| O54 | 1.93 | 1.35 −1.38 −0.01 | 0.07 | 0.65 |
| O41 | 1.97 | −1.40 −1.38 −0.02 | 0.10 | 0.00 |
| O42 | 1.97 | −1.41 1.38 −0.02 | 0.11 | 0.00 |
| K91 | 3.36 | −2.78 0.00 1.89 | 0.05 | 0.00 |
| K90 | 3.37 | −2.77 0.00 −1.91 | 0.05 | 0.00 |
| K95 | 3.39 | 0.06 −2.83 1.87 | 0.03 | 0.00 |
| K83 | 3.40 | 0.05 2.83 1.87 | 0.03 | 0.00 |
| K94 | 3.41 | 0.07 −2.83 −1.90 | 0.03 | 0.00 |
| K82 | 3.41 | 0.06 2.83 −1.90 | 0.03 | 0.00 |
| K87 | 3.41 | 2.89 0.01 1.82 | 0.04 | 0.00 |

VASP's levels round the last filled one were these, in eV.

```
 spin component 1
 k-point     1 :       0.2300    0.3530    0.2500
  band No.  band energies     occupation
    406       0.3242      1.00000
    407       0.3711      1.00000
    408       0.4104      1.00000
    409       0.4190      1.00000
    410       0.5171      1.00000
    411       0.5919      1.00000
    412       3.1544      0.00000
    413       3.1717      0.00000
    414       3.2090      0.00000
    415       3.2535      0.00000
    416       3.2776      0.00000
    417       3.3253      0.00000
 spin component 2
 k-point     1 :       0.2300    0.3530    0.2500
  band No.  band energies     occupation
    404       0.3273      1.00000
    405       0.3662      1.00000
    406       0.4049      1.00000
    407       0.4215      1.00000
    408       0.5236      1.00000
    409       0.5811      1.00000
    410       1.4722      0.00000
    411       1.5468      0.00000
    412       3.1539      0.00000
    413       3.1711      0.00000
    414       3.2083      0.00000
    415       3.2533      0.00000
```

The mean potential at the atoms differs from the perfect cell's so that +0.006 eV is added to each, and the perfect cell's highest filled level, 0.637 eV, is taken away. The shares are from VASP's projections on the atoms.

| Spin | Band | Level (eV) | Filling | Atoms spanned | Largest shares |
|---|---|---|---|---|---|
| up | 411 | −0.04 | 1.00 | 37.8 | O16 5%, O17 4%, O19 4% |
| up | 412 | 2.52 | 0.00 | 5 | V100 34%, V97 27%, V99 5% |
| down | 409 | −0.05 | 1.00 | 33.1 | O16 6%, O17 5%, O19 5% |
| down | 410 | 0.84 | 0.00 | 4.3 | O53 38%, O54 27%, O52 7% |
| down | 411 | 0.92 | 0.00 | 3.7 | O54 42%, O53 29%, O52 6% |

VASP's potentials at the atoms were these, in eV.

```
       1 -76.5084       2 -76.4460       3 -76.4385       4 -76.5488       5 -77.1621
       6 -77.1722       7 -76.5983       8 -76.5344       9 -76.4961      10 -76.5065
      11 -76.4617      12 -76.4363      13 -76.4504      14 -76.5001      15 -76.4100
      16 -76.4689      17 -76.9758      18 -76.9658      19 -76.4355      20 -76.4692
      21 -76.4618      22 -76.5030      23 -76.4149      24 -76.3737      25 -76.5683
      26 -76.5182      27 -76.4803      28 -76.5298      29 -76.9742      30 -76.9390
      31 -76.5476      32 -76.4784      33 -76.4308      34 -76.5814      35 -76.4499
      36 -76.4331      37 -76.6474      38 -76.4810      39 -76.4559      40 -76.5372
      41 -77.1274      42 -77.1399      43 -76.5947      44 -76.5221      45 -76.5230
      46 -76.6111      47 -76.4506      48 -76.4510      49 -76.4507      50 -76.4324
      51 -76.4733      52 -76.7691      53 -77.1479      54 -77.1820      55 -76.7418
      56 -76.5147      57 -76.4986      58 -76.5006      59 -76.4097      60 -76.3964
      61 -76.5566      62 -76.5102      63 -76.5058      64 -76.5409      65 -76.9369
      66 -76.9510      67 -76.5660      68 -76.4536      69 -76.4490      70 -76.5709
      71 -76.4595      72 -76.4427      73 -13.1437      74 -13.0084      75 -13.0055
      76 -13.1477      77 -13.1479      78 -13.0482      79 -13.0638      80 -13.1668
      81 -13.1442      82 -13.0220      83 -13.0173      84 -13.1559      85 -13.1583
      86 -12.9921      87 -12.9913      88 -13.1528      89 -13.1488      90 -13.0423
      91 -13.0583      92 -13.1574      93 -13.1517      94 -13.0249      95 -13.0210
      96 -13.1566      97 -58.1713      98 -57.8070      99 -57.8897     100 -58.1833
     101 -57.8949     102 -39.0134     103 -44.8255     104 -44.8186     105 -44.8301
     106 -44.8984     107 -44.8382     108 -44.8183     109 -96.8812     110 -96.8190
     111 -96.8410     112 -96.8676     113 -96.8600     114 -96.8655     115 -47.4746
     116 -47.4188     117 -47.4589     118 -47.5327     119 -47.4358     120 -47.4526
```

The point-charge model gives +0.041 eV for the images. Beyond 4.46 Å the 80 far atoms' potentials differ from the model's by −0.004 V, with a scatter of 0.041 V. So E_corr = 0.041 − (+1)(−0.004) = +0.045 eV.

E_defect − E_perfect = −1518.5347 − (−1522.7494) = 4.215 eV.

With the second sampling of k the same atoms gave this.

```
   1 F= -.15186199E+04 E0= -.15186199E+04  d E =-.570454E-32  mag=     2.0000
```

There the difference is −1518.6199 − (−1522.8570) = 4.237 eV. The error bar is √(0.022² + 0.041² + 0.001²), which is rounded to 0.05 eV.

Against the pure elements, with E_F = 0, E_f = 4.215 + (0.045) + (−13.814) − (−13.785) + (+1)(−0.052) = 4.18 ± 0.05 eV. It becomes 4.18 + (−9.21) − (−5.88) = 0.84 eV when O-rich and 4.18 + (−3.96) − (−1.59) = 1.81 eV when O-poor.

##### Charge +1, another start

VASP printed this energy after each step of the relaxation, in eV, and then these last iterations.

```
   1 F= -.15177903E+04 E0= -.15177863E+04  d E =-.793137E-02
   1 F= -.15178710E+04 E0= -.15178641E+04  d E =-.151787E+04
   2 F= -.15178976E+04 E0= -.15178910E+04  d E =-.151790E+04
   3 F= -.15179102E+04 E0= -.15179048E+04  d E =-.151791E+04
   4 F= -.15179145E+04 E0= -.15179083E+04  d E =-.151791E+04
   5 F= -.15179227E+04 E0= -.15179160E+04  d E =-.151792E+04
   6 F= -.15179253E+04 E0= -.15179182E+04  d E =-.151793E+04
   7 F= -.15179278E+04 E0= -.15179209E+04  d E =-.151793E+04
   8 F= -.15179286E+04 E0= -.15179218E+04  d E =-.151793E+04
   9 F= -.15179296E+04 E0= -.15179231E+04  d E =-.151793E+04
  10 F= -.15179300E+04 E0= -.15179235E+04  d E =-.151793E+04
   1 F= -.15179304E+04 E0= -.15179232E+04  d E =-.143489E-01
   1 F= -.15179301E+04 E0= -.15179232E+04  d E =-.138401E-01

       N       E                     dE             d eps       ncg     rms          rms(c)
...
DAV:   8    -0.151793420977E+04   -0.44359E-02   -0.38908E-02  1168   0.275E-01    0.119E+00
DAV:   9    -0.151792967439E+04    0.45354E-02   -0.31549E-02   888   0.243E-01    0.522E-01
DAV:  10    -0.151793070377E+04   -0.10294E-02   -0.90505E-03   920   0.168E-01    0.213E-01
DAV:  11    -0.151793078379E+04   -0.80015E-04   -0.29251E-03   760   0.873E-02    0.442E-01
DAV:  12    -0.151793005148E+04    0.73230E-03   -0.12957E-03   576   0.738E-02    0.223E-01
DAV:  13    -0.151793012155E+04   -0.70068E-04   -0.15276E-03   568   0.609E-02
   1 F= -.15179301E+04 E0= -.15179232E+04  d E =-.138401E-01

  free  energy   TOTEN  =     -1517.93012155 eV
  energy  without entropy=    -1517.91628144  energy(sigma->0) =    -1517.92320150
```

It has 2 holes more than the nominal charges would give. It started from the neutral state's atoms. In 13 steps F fell by 0.14 eV, E0 ended at −1517.9232 eV, and the largest force ended at 0.036 eV/Å. Its electrons are even in number, and this run had no unpaired spins. The relaxation and the second sampling of k took 41 min of wall time on 16 CPU cores.

Its atoms are O 1 to 72, K 73 to 96, V 97 to 101, Ge 102, Nb 103 to 108, Sb 109 to 114 and Ta 115 to 120. These are the relaxed atoms nearest to the defect, and any others that moved far.

| Atom | From the defect (Å) | Offset x, y, z (Å) | Moved (Å) |
|---|---|---|---|
| Ge102 (the defect's) | 0.00 | 0.00 0.00 0.00 | 0.12 |
| O54 | 1.81 | 1.17 −1.38 −0.01 | 0.20 |
| O53 | 1.84 | 1.10 1.47 −0.01 | 0.06 |
| O55 | 1.84 | −0.29 0.10 1.81 | 0.06 |
| O52 | 1.84 | −0.29 0.10 −1.81 | 0.06 |
| O41 | 2.12 | −1.66 −1.31 −0.01 | 0.11 |
| O42 | 2.43 | −1.81 1.62 −0.02 | 0.05 |
| K86 | 3.19 | 2.58 0.11 −1.87 | 0.01 |
| K87 | 3.19 | 2.59 0.11 1.85 | 0.01 |
| K95 | 3.31 | −0.23 −2.73 1.87 | 0.04 |
| K94 | 3.32 | −0.22 −2.73 −1.89 | 0.04 |
| K83 | 3.45 | −0.26 2.91 1.84 | 0.02 |
| K82 | 3.47 | −0.25 2.91 −1.87 | 0.02 |
| K91 | 3.59 | −3.07 0.13 1.85 | 0.02 |

VASP's levels round the last filled one were these, in eV.

```
 k-point     1 :       0.2300    0.3530    0.2500
  band No.  band energies     occupation
    405       0.3129      2.00000
    406       0.3390      2.00000
    407       0.3712      2.00000
    408       0.4545      2.00000
    409       0.4777      2.00000
    410       0.6061      1.67728
    411       0.6340      0.32272
    412       3.1974      0.00000
    413       3.2281      0.00000
    414       3.2603      0.00000
    415       3.2816      0.00000
    416       3.3364      0.00000
```

The mean potential at the atoms differs from the perfect cell's so that +0.018 eV is added to each, and the perfect cell's highest filled level, 0.637 eV, is taken away. The shares are from VASP's projections on the atoms.

| Band | Level (eV) | Filling | Atoms spanned | Largest shares |
|---|---|---|---|---|
| 410 | −0.01 | 0.84 | 13.1 | O54 19%, O67 12%, O64 10% |
| 411 | 0.01 | 0.16 | 20 | O53 16%, O31 6%, O28 6% |

Some of these orbitals are only partly filled, so a further distortion or another spin state could lower the energy.

VASP's potentials at the atoms were these, in eV.

```
       1 -76.5256       2 -76.5393       3 -76.4654       4 -76.6323       5 -77.0383
       6 -77.1395       7 -76.6472       8 -76.6610       9 -76.5133      10 -76.5416
      11 -76.5221      12 -76.4780      13 -76.5649      14 -76.6464      15 -76.4337
      16 -76.5613      17 -76.9093      18 -76.9191      19 -76.5197      20 -76.5797
      21 -76.4730      22 -76.6240      23 -76.5064      24 -76.4160      25 -76.5883
      26 -76.6649      27 -76.4995      28 -76.7500      29 -76.9042      30 -77.0088
      31 -76.7647      32 -76.5605      33 -76.4497      34 -76.5435      35 -76.5404
      36 -76.4649      37 -76.6563      38 -76.6172      39 -76.4966      40 -76.6049
      41 -77.1543      42 -76.9814      43 -76.6449      44 -76.5728      45 -76.5614
      46 -76.6335      47 -76.5400      48 -76.4948      49 -76.5417      50 -76.4935
      51 -76.5181      52 -76.8271      53 -76.2769      54 -76.0631      55 -76.7982
      56 -76.5705      57 -76.5367      58 -76.5987      59 -76.4753      60 -76.4416
      61 -76.5930      62 -76.5580      63 -76.5715      64 -76.6316      65 -77.0021
      66 -76.6307      67 -76.6236      68 -76.5732      69 -76.4702      70 -76.5786
      71 -76.5247      72 -76.4819      73 -13.1694      74 -12.9775      75 -12.9730
      76 -13.1782      77 -13.1825      78 -13.0076      79 -13.0249      80 -13.1896
      81 -13.1823      82 -12.9553      83 -12.9382      84 -13.1874      85 -13.1890
      86 -12.9353      87 -12.9371      88 -13.1892      89 -13.1796      90 -13.0493
      91 -13.0638      92 -13.1830      93 -13.1906      94 -12.9709      95 -12.9581
      96 -13.1846      97 -57.9325      98 -57.7872      99 -57.9831     100 -58.1252
     101 -57.9307     102 -38.8732     103 -44.8424     104 -44.8620     105 -44.8427
     106 -44.9432     107 -44.8546     108 -44.8481     109 -96.8996     110 -96.8454
     111 -96.8704     112 -96.8958     113 -96.8948     114 -96.8572     115 -47.4916
     116 -47.4568     117 -47.4797     118 -47.5747     119 -47.4211     120 -47.4759
```

The point-charge model gives +0.041 eV for the images. Beyond 4.46 Å the 83 far atoms' potentials differ from the model's by +0.033 V, with a scatter of 0.072 V. So E_corr = 0.041 − (+1)(0.033) = +0.008 eV.

E_defect − E_perfect = −1517.9232 − (−1522.7494) = 4.826 eV.

With the second sampling of k the same atoms gave this.

```
   1 F= -.15179872E+04 E0= -.15179771E+04  d E =-.201135E-01
```

There the difference is −1517.9771 − (−1522.8570) = 4.880 eV. The error bar is √(0.054² + 0.072² + 0.001²), which is rounded to 0.09 eV.

Against the pure elements, with E_F = 0, E_f = 4.826 + (0.008) + (−13.814) − (−13.785) + (+1)(−0.052) = 4.75 ± 0.09 eV. It becomes 4.75 + (−9.21) − (−5.88) = 1.42 eV when O-rich and 4.75 + (−3.96) − (−1.59) = 2.38 eV when O-poor. The first start shown for this charge has a formation energy lower by 0.574 eV, and that one counts.

##### Charge 0

VASP printed this energy after each step of the relaxation, in eV, and then these last iterations.

```
   1 F= -.15165055E+04 E0= -.15165055E+04  d E =-.862926E-06  mag=     1.0002
   1 F= -.15169824E+04 E0= -.15169821E+04  d E =-.151698E+04  mag=     1.0000
   2 F= -.15172398E+04 E0= -.15172395E+04  d E =-.151724E+04  mag=     1.0000
   3 F= -.15173099E+04 E0= -.15173098E+04  d E =-.151731E+04  mag=     1.0000
   4 F= -.15173666E+04 E0= -.15173666E+04  d E =-.151737E+04  mag=     1.0000
   5 F= -.15174148E+04 E0= -.15174148E+04  d E =-.151741E+04  mag=     1.0000
   6 F= -.15173843E+04 E0= -.15173843E+04  d E =-.151738E+04  mag=     1.0000
   7 F= -.15174791E+04 E0= -.15174791E+04  d E =-.151748E+04  mag=     1.0000
   8 F= -.15175159E+04 E0= -.15175159E+04  d E =-.151752E+04  mag=     1.0000
   9 F= -.15175349E+04 E0= -.15175349E+04  d E =-.151753E+04  mag=     1.0000
  10 F= -.15175467E+04 E0= -.15175467E+04  d E =-.151755E+04  mag=     1.0000
  11 F= -.15175485E+04 E0= -.15175485E+04  d E =-.151755E+04  mag=     1.0000
  12 F= -.15175552E+04 E0= -.15175552E+04  d E =-.151756E+04  mag=     1.0000
  13 F= -.15175572E+04 E0= -.15175572E+04  d E =-.151756E+04  mag=     1.0000
  14 F= -.15175575E+04 E0= -.15175575E+04  d E =-.151756E+04  mag=     1.0000
  15 F= -.15175583E+04 E0= -.15175583E+04  d E =-.151756E+04  mag=     1.0000
  16 F= -.15175583E+04 E0= -.15175583E+04  d E =-.151756E+04  mag=     1.0000
  17 F= -.15175586E+04 E0= -.15175586E+04  d E =-.151756E+04  mag=     1.0000
   1 F= -.15175586E+04 E0= -.15175586E+04  d E =-.663594E-35  mag=     1.0000

       N       E                     dE             d eps       ncg     rms          rms(c)
...
DAV:   2    -0.151757942836E+04    0.63974E-01   -0.37290E-01  1944   0.207E+00    0.143E+00
DAV:   3    -0.151756703134E+04    0.12397E-01   -0.91707E-02  2024   0.954E-01    0.785E-01
DAV:   4    -0.151756026045E+04    0.67709E-02   -0.22440E-02  2344   0.522E-01    0.340E-01
DAV:   5    -0.151755904227E+04    0.12182E-02   -0.13918E-02  2224   0.294E-01    0.211E-01
DAV:   6    -0.151755866566E+04    0.37661E-03   -0.33360E-03  2048   0.171E-01    0.162E-01
DAV:   7    -0.151755863077E+04    0.34885E-04   -0.21688E-03  1912   0.118E-01
   1 F= -.15175586E+04 E0= -.15175586E+04  d E =-.663594E-35  mag=     1.0000

  free  energy   TOTEN  =     -1517.55863077 eV
  energy  without entropy=    -1517.55863077  energy(sigma->0) =    -1517.55863077
```

It has 1 hole more than the nominal charges would give. It started from PET-MAD's structure, with the bonds round one or two ions bent to hold the extra charge, slightly shaken. In 19 steps F fell by 1.05 eV, E0 ended at −1517.5586 eV, and the largest force ended at 0.070 eV/Å. The cell's moment is 1.00 μB. The relaxation and the second sampling of k took 90 min of wall time on 16 CPU cores.

Its atoms are O 1 to 72, K 73 to 96, V 97 to 101, Ge 102, Nb 103 to 108, Sb 109 to 114 and Ta 115 to 120. These are the relaxed atoms nearest to the defect, and any others that moved far or hold much spin, with the moments that VASP found in their spheres.

| Atom | From the defect (Å) | Offset x, y, z (Å) | Moved (Å) | Moment (μB) |
|---|---|---|---|---|
| Ge102 (the defect's) | 0.00 | 0.00 0.00 0.00 | 0.29 | −0.02 |
| O54 | 1.79 | 1.26 −1.27 −0.01 | 0.25 | 0.00 |
| O55 | 1.84 | −0.20 0.27 1.81 | 0.07 | 0.06 |
| O52 | 1.84 | −0.19 0.28 −1.81 | 0.07 | 0.08 |
| O53 | 1.90 | 1.09 1.55 −0.01 | 0.06 | 0.64 |
| O41 | 1.95 | −1.57 −1.15 −0.01 | 0.12 | 0.01 |
| O42 | 2.51 | −1.75 1.79 −0.01 | 0.09 | 0.00 |
| K95 | 3.20 | −0.13 −2.59 1.88 | 0.07 | 0.00 |
| K94 | 3.21 | −0.13 −2.59 −1.90 | 0.06 | 0.00 |
| K86 | 3.25 | 2.66 0.26 −1.85 | 0.02 | 0.00 |
| K87 | 3.25 | 2.67 0.26 1.84 | 0.02 | 0.00 |
| K91 | 3.52 | −2.98 0.29 1.86 | 0.02 | 0.00 |
| K90 | 3.53 | −2.98 0.29 −1.87 | 0.02 | 0.00 |
| K83 | 3.58 | −0.20 3.06 1.84 | 0.04 | 0.00 |

VASP's levels round the last filled one were these, in eV.

```
 spin component 1
 k-point     1 :       0.2300    0.3530    0.2500
  band No.  band energies     occupation
    406       0.3769      1.00000
    407       0.4219      1.00000
    408       0.4351      1.00000
    409       0.4814      1.00000
    410       0.5998      1.00000
    411       0.7450      1.00000
    412       3.1230      0.00000
    413       3.1592      0.00000
    414       3.2401      0.00000
    415       3.2694      0.00000
    416       3.3886      0.00000
    417       3.4615      0.00000
 spin component 2
 k-point     1 :       0.2300    0.3530    0.2500
  band No.  band energies     occupation
    405       0.3695      1.00000
    406       0.4243      1.00000
    407       0.4410      1.00000
    408       0.4868      1.00000
    409       0.5843      1.00000
    410       0.7508      1.00000
    411       1.5397      0.00000
    412       3.1231      0.00000
    413       3.1579      0.00000
    414       3.2392      0.00000
    415       3.2695      0.00000
    416       3.3878      0.00000
```

The mean potential at the atoms differs from the perfect cell's so that −0.015 eV is added to each, and the perfect cell's highest filled level, 0.637 eV, is taken away. The shares are from VASP's projections on the atoms.

| Spin | Band | Level (eV) | Filling | Atoms spanned | Largest shares |
|---|---|---|---|---|---|
| up | 411 | 0.09 | 1.00 | 8.1 | O54 24%, O67 18%, O64 12% |
| up | 412 | 2.47 | 0.00 | 2.6 | V100 61%, Nb108 7%, O41 6% |
| down | 410 | 0.10 | 1.00 | 8.1 | O54 24%, O67 18%, O64 12% |
| down | 411 | 0.89 | 0.00 | 2.2 | O53 67%, O52 8%, O55 6% |

E_defect − E_perfect = −1517.5586 − (−1522.7494) = 5.191 eV.

With the second sampling of k the same atoms gave this.

```
   1 F= -.15176213E+04 E0= -.15176213E+04  d E =-.219116E-32  mag=     1.0000
```

There the difference is −1517.6213 − (−1522.8570) = 5.236 eV. The error bar is √(0.045² + 0.001²), which is rounded to 0.05 eV.

Against the pure elements, with E_F = 0, E_f = 5.191 + (−13.814) − (−13.785) = 5.16 ± 0.05 eV. It becomes 5.16 + (−9.21) − (−5.88) = 1.82 eV when O-rich and 5.16 + (−3.96) − (−1.59) = 2.79 eV when O-poor.

##### Charge −1

VASP printed this energy after each step of the relaxation, in eV, and then these last iterations.

```
   1 F= -.15153430E+04 E0= -.15153430E+04  d E =-.161928E-29
   1 F= -.15156717E+04 E0= -.15156717E+04  d E =-.151567E+04
   2 F= -.15163445E+04 E0= -.15163445E+04  d E =-.151634E+04
   3 F= -.15164004E+04 E0= -.15164004E+04  d E =-.151640E+04
   4 F= -.15164811E+04 E0= -.15164811E+04  d E =-.151648E+04
   5 F= -.15164887E+04 E0= -.15164887E+04  d E =-.151649E+04
   6 F= -.15164960E+04 E0= -.15164960E+04  d E =-.151650E+04
   7 F= -.15164974E+04 E0= -.15164974E+04  d E =-.151650E+04
   8 F= -.15164982E+04 E0= -.15164982E+04  d E =-.151650E+04
   1 F= -.15164983E+04 E0= -.15164983E+04  d E =-.522477E-25

       N       E                     dE             d eps       ncg     rms          rms(c)
DAV:   1    -0.151653059875E+04   -0.15165E+04   -0.10904E+00   888   0.281E+00    0.113E+00
DAV:   2    -0.151650891078E+04    0.21688E-01   -0.13656E-01  1016   0.123E+00    0.835E-01
DAV:   3    -0.151650253166E+04    0.63791E-02   -0.31630E-02  1016   0.533E-01    0.427E-01
DAV:   4    -0.151649891885E+04    0.36128E-02   -0.12980E-02  1232   0.374E-01    0.210E-01
DAV:   5    -0.151649847150E+04    0.44735E-03   -0.69802E-03  1064   0.199E-01    0.137E-01
DAV:   6    -0.151649827391E+04    0.19758E-03   -0.11071E-03   728   0.108E-01
   1 F= -.15164983E+04 E0= -.15164983E+04  d E =-.522477E-25

  free  energy   TOTEN  =     -1516.49827391 eV
  energy  without entropy=    -1516.49827391  energy(sigma->0) =    -1516.49827391
```

At this charge every ion could keep its nominal one. It started from the perfect crystal's positions, slightly shaken. In 10 steps F fell by 1.16 eV, E0 ended at −1516.4983 eV, and the largest force ended at 0.041 eV/Å. Its electrons are even in number, and this run had no unpaired spins. The relaxation and the second sampling of k took 33 min of wall time on 16 CPU cores.

Its atoms are O 1 to 72, K 73 to 96, V 97 to 101, Ge 102, Nb 103 to 108, Sb 109 to 114 and Ta 115 to 120. These are the relaxed atoms nearest to the defect, and any others that moved far.

| Atom | From the defect (Å) | Offset x, y, z (Å) | Moved (Å) |
|---|---|---|---|
| Ge102 (the defect's) | 0.00 | 0.00 0.00 0.00 | 0.12 |
| O54 | 1.79 | 1.06 −1.44 −0.01 | 0.19 |
| O53 | 1.79 | 1.05 1.45 −0.01 | 0.16 |
| O52 | 1.85 | −0.44 0.01 −1.80 | 0.05 |
| O55 | 1.85 | −0.43 0.01 1.80 | 0.06 |
| O41 | 2.39 | −1.87 −1.49 −0.01 | 0.03 |
| O42 | 2.46 | −1.92 1.54 −0.01 | 0.06 |
| K86 | 3.09 | 2.46 0.01 −1.88 | 0.02 |
| K87 | 3.10 | 2.46 0.01 1.88 | 0.02 |
| K95 | 3.37 | −0.36 −2.79 1.85 | 0.03 |
| K94 | 3.38 | −0.35 −2.79 −1.87 | 0.02 |
| K83 | 3.38 | −0.37 2.82 1.83 | 0.03 |
| K82 | 3.39 | −0.36 2.82 −1.86 | 0.02 |
| K91 | 3.68 | −3.19 0.03 1.83 | 0.03 |

VASP's levels round the last filled one were these, in eV.

```
 k-point     1 :       0.2300    0.3530    0.2500
  band No.  band energies     occupation
    406       0.4232      2.00000
    407       0.4916      2.00000
    408       0.5081      2.00000
    409       0.5470      2.00000
    410       0.7359      2.00000
    411       0.8154      2.00000
    412       3.1842      0.00000
    413       3.2391      0.00000
    414       3.3437      0.00000
    415       3.3751      0.00000
    416       3.4065      0.00000
    417       3.5012      0.00000
```

The mean potential at the atoms differs from the perfect cell's so that −0.036 eV is added to each, and the perfect cell's highest filled level, 0.637 eV, is taken away. The shares are from VASP's projections on the atoms.

| Band | Level (eV) | Filling | Atoms spanned | Largest shares |
|---|---|---|---|---|
| 411 | 0.14 | 1.00 | 8.9 | O53 27%, O31 13%, O28 9% |
| 412 | 2.51 | 0.00 | 6.3 | V100 30%, V99 18%, V98 16% |

VASP's potentials at the atoms were these, in eV.

```
       1 -76.4939       2 -76.4839       3 -76.4704       4 -76.5080       5 -76.9539
       6 -76.9560       7 -76.5246       8 -76.5287       9 -76.5144      10 -76.5224
      11 -76.5160      12 -76.4938      13 -76.4381      14 -76.4760      15 -76.4398
      16 -76.5357      17 -76.9142      18 -76.8914      19 -76.4937      20 -76.5009
      21 -76.4773      22 -76.4801      23 -76.4793      24 -76.4518      25 -76.4984
      26 -76.5208      27 -76.5023      28 -76.4028      29 -76.4826      30 -76.9399
      31 -76.3712      32 -76.4760      33 -76.4557      34 -76.4329      35 -76.5113
      36 -76.4913      37 -76.4507      38 -76.4665      39 -76.4510      40 -76.5023
      41 -76.9848      42 -76.9484      43 -76.5268      44 -76.5258      45 -76.5066
      46 -76.4741      47 -76.5079      48 -76.5058      49 -76.4536      50 -76.4640
      51 -76.4516      52 -76.5371      53 -75.6513      54 -75.7047      55 -76.5235
      56 -76.4758      57 -76.4879      58 -76.4950      59 -76.4773      60 -76.4586
      61 -76.5136      62 -76.5065      63 -76.4973      64 -76.3994      65 -76.9312
      66 -76.4555      67 -76.3627      68 -76.4828      69 -76.4510      70 -76.4457
      71 -76.5122      72 -76.4983      73 -13.2606      74 -13.0461      75 -13.0424
      76 -13.2707      77 -13.2606      78 -13.0781      79 -13.1063      80 -13.2661
      81 -13.2696      82 -13.0414      83 -13.0280      84 -13.2666      85 -13.2536
      86 -13.0021      87 -13.0108      88 -13.2675      89 -13.2625      90 -13.0870
      91 -13.1212      92 -13.2730      93 -13.2682      94 -13.0355      95 -13.0225
      96 -13.2707      97 -57.8856      98 -57.8087      99 -57.8818     100 -57.9544
     101 -57.8738     102 -38.7629     103 -44.8315     104 -44.8195     105 -44.8035
     106 -44.8902     107 -44.8274     108 -44.7968     109 -96.8778     110 -96.8658
     111 -96.8245     112 -96.8799     113 -96.8927     114 -96.8263     115 -47.4788
     116 -47.3449     117 -47.4528     118 -47.5533     119 -47.3436     120 -47.4542
```

The point-charge model gives +0.041 eV for the images. Beyond 4.46 Å the 84 far atoms' potentials differ from the model's by −0.019 V, with a scatter of 0.085 V. So E_corr = 0.041 − (−1)(−0.019) = +0.022 eV.

E_defect − E_perfect = −1516.4983 − (−1522.7494) = 6.251 eV.

With the second sampling of k the same atoms gave this.

```
   1 F= -.15165629E+04 E0= -.15165629E+04  d E =-.712698E-16
```

There the difference is −1516.5629 − (−1522.8570) = 6.294 eV. The error bar is √(0.043² + 0.085² + 0.001²), which is rounded to 0.10 eV.

Against the pure elements, with E_F = 0, E_f = 6.251 + (0.022) + (−13.814) − (−13.785) + (−1)(−0.052) = 6.30 ± 0.10 eV. It becomes 6.30 + (−9.21) − (−5.88) = 2.96 eV when O-rich and 6.30 + (−3.96) − (−1.59) = 3.92 eV when O-poor.

##### Its transition levels

Its lowest states cross where E_F = (5.16 − (4.18))/1 = 0.98 eV, from +1 to 0 and E_F = (6.30 − (5.16))/1 = 1.13 eV, from 0 to −1.

#### The Ti-on-Sb substitute, on site Sb1

##### Charge 0

VASP printed this energy after each step of the relaxation, in eV, and then these last iterations.

```
   1 F= -.15124550E+04 E0= -.15124509E+04  d E =-.817638E-02  mag=     1.0029
   1 F= -.15126834E+04 E0= -.15126800E+04  d E =-.151268E+04  mag=     0.9995
   2 F= -.15130066E+04 E0= -.15130029E+04  d E =-.151301E+04  mag=     1.0002
   3 F= -.15130335E+04 E0= -.15130328E+04  d E =-.151303E+04  mag=     1.0006
   4 F= -.15130661E+04 E0= -.15130661E+04  d E =-.151307E+04  mag=     1.0008
   5 F= -.15130695E+04 E0= -.15130694E+04  d E =-.151307E+04  mag=     1.0002
   6 F= -.15130749E+04 E0= -.15130749E+04  d E =-.151307E+04  mag=     0.9996
   7 F= -.15130759E+04 E0= -.15130759E+04  d E =-.151308E+04  mag=     0.9998
   8 F= -.15130769E+04 E0= -.15130769E+04  d E =-.151308E+04  mag=     0.9996
   9 F= -.15130773E+04 E0= -.15130773E+04  d E =-.151308E+04  mag=     0.9997
  10 F= -.15130775E+04 E0= -.15130775E+04  d E =-.151308E+04  mag=     1.0001
  11 F= -.15130778E+04 E0= -.15130778E+04  d E =-.151308E+04  mag=     0.9999
   1 F= -.15130779E+04 E0= -.15130779E+04  d E =-.441798E-05  mag=     1.0000

       N       E                     dE             d eps       ncg     rms          rms(c)
DAV:   1    -0.151308858477E+04   -0.15131E+04   -0.37555E-01  1840   0.161E+00    0.635E-01
DAV:   2    -0.151308126478E+04    0.73200E-02   -0.47360E-02  2032   0.712E-01    0.459E-01
DAV:   3    -0.151307914211E+04    0.21227E-02   -0.77872E-03  2016   0.297E-01    0.217E-01
DAV:   4    -0.151307810134E+04    0.10408E-02   -0.47815E-03  2136   0.200E-01    0.129E-01
DAV:   5    -0.151307792118E+04    0.18016E-03   -0.16629E-03  1696   0.116E-01
   1 F= -.15130779E+04 E0= -.15130779E+04  d E =-.441798E-05  mag=     1.0000

  free  energy   TOTEN  =     -1513.07792118 eV
  energy  without entropy=    -1513.07791676  energy(sigma->0) =    -1513.07791897
```

It started from PET-MAD's structure, with the bonds round one or two ions bent to hold the extra charge, slightly shaken. In 13 steps F fell by 0.62 eV, E0 ended at −1513.0779 eV, and the largest force ended at 0.032 eV/Å. The cell's moment is 1.00 μB. The relaxation and the second sampling of k took 53 min of wall time on 16 CPU cores.

Its atoms are O 1 to 72, K 73 to 96, Ti 97, V 98 to 103, Nb 104 to 109, Sb 110 to 114 and Ta 115 to 120. These are the relaxed atoms nearest to the defect, and any others that moved far or hold much spin, with the moments that VASP found in their spheres.

| Atom | From the defect (Å) | Offset x, y, z (Å) | Moved (Å) | Moment (μB) |
|---|---|---|---|---|
| Ti97 (the defect's) | 0.00 | 0.00 0.00 0.00 | 0.11 | −0.01 |
| O3 | 1.87 | 1.33 −1.31 0.08 | 0.03 | 0.00 |
| O61 | 1.90 | −0.06 0.06 −1.90 | 0.01 | 0.03 |
| O62 | 1.98 | −1.46 −1.34 0.08 | 0.01 | 0.04 |
| O38 | 1.99 | 1.36 1.45 0.08 | 0.01 | 0.05 |
| O27 | 2.08 | −1.46 1.48 0.09 | 0.02 | 0.00 |
| O40 | 2.09 | −0.09 0.07 2.08 | 0.04 | 0.09 |
| K73 | 3.33 | −0.04 −2.74 −1.90 | 0.02 | 0.00 |
| K89 | 3.36 | 2.77 0.05 −1.90 | 0.02 | 0.00 |
| K78 | 3.39 | 0.02 −2.73 2.01 | 0.03 | 0.00 |
| K85 | 3.42 | −0.06 2.85 −1.89 | 0.03 | 0.00 |
| K93 | 3.43 | −2.86 0.06 −1.90 | 0.03 | 0.00 |
| K86 | 3.44 | −2.79 0.06 2.01 | 0.04 | 0.00 |
| K94 | 3.46 | 2.82 0.05 1.99 | 0.03 | 0.00 |

VASP's levels round the last filled one were these, in eV.

```
 spin component 1
 k-point     1 :       0.2300    0.3530    0.2500
  band No.  band energies     occupation
    412       0.2765      1.00000
    413       0.2838      1.00000
    414       0.3381      1.00000
    415       0.3536      1.00000
    416       0.4474      1.00000
    417       0.4626      1.00000
    418       3.0446      0.00000
    419       3.0849      0.00000
    420       3.1118      0.00000
    421       3.1604      0.00000
    422       3.1795      0.00000
    423       3.2832      0.00000
 spin component 2
 k-point     1 :       0.2300    0.3530    0.2500
  band No.  band energies     occupation
    411       0.2741      1.00000
    412       0.3065      1.00000
    413       0.3634      1.00000
    414       0.3753      1.00000
    415       0.4206      1.00000
    416       0.4851      0.99996
    417       0.5972      0.00004
    418       3.0384      0.00000
    419       3.0754      0.00000
    420       3.1028      0.00000
    421       3.1563      0.00000
    422       3.1734      0.00000
```

The mean potential at the atoms differs from the perfect cell's so that +0.111 eV is added to each, and the perfect cell's highest filled level, 0.637 eV, is taken away. The shares are from VASP's projections on the atoms.

| Spin | Band | Level (eV) | Filling | Atoms spanned | Largest shares |
|---|---|---|---|---|---|
| up | 417 | −0.06 | 1.00 | 21.2 | O3 8%, O40 8%, O6 6% |
| up | 418 | 2.52 | 0.00 | 13 | V103 16%, V102 14%, V101 11% |
| down | 416 | −0.04 | 1.00 | 19.5 | O40 9%, O3 9%, O6 7% |
| down | 417 | 0.07 | 0.00 | 30.2 | O40 8%, O41 7%, O52 6% |

The orbital that holds the hole, or part of it, spans 30.2 atoms and lies near the valence band's edge, so the hole has gone to the band. From this start the defect doesn't localise that carrier, so this isn't counted as a charge state of its own. The carrier is taken as free, which leaves out any weaker binding.

##### Charge −1

VASP printed this energy after each step of the relaxation, in eV, and then these last iterations.

```
   1 F= -.15121366E+04 E0= -.15121366E+04  d E =-.155466E-11
   1 F= -.15119540E+04 E0= -.15119540E+04  d E =-.151195E+04
   2 F= -.15124468E+04 E0= -.15124468E+04  d E =-.151245E+04
   3 F= -.15124506E+04 E0= -.15124506E+04  d E =-.151245E+04
   4 F= -.15124695E+04 E0= -.15124695E+04  d E =-.151247E+04
   5 F= -.15124700E+04 E0= -.15124700E+04  d E =-.151247E+04
   6 F= -.15124730E+04 E0= -.15124730E+04  d E =-.151247E+04
   7 F= -.15124753E+04 E0= -.15124753E+04  d E =-.151248E+04
   8 F= -.15124793E+04 E0= -.15124793E+04  d E =-.151248E+04
   9 F= -.15124832E+04 E0= -.15124832E+04  d E =-.151248E+04
  10 F= -.15124855E+04 E0= -.15124855E+04  d E =-.151249E+04
  11 F= -.15124859E+04 E0= -.15124859E+04  d E =-.151249E+04
  12 F= -.15124865E+04 E0= -.15124865E+04  d E =-.151249E+04
  13 F= -.15124866E+04 E0= -.15124866E+04  d E =-.151249E+04
  14 F= -.15124871E+04 E0= -.15124871E+04  d E =-.151249E+04
  15 F= -.15124870E+04 E0= -.15124870E+04  d E =-.151249E+04
  16 F= -.15124874E+04 E0= -.15124874E+04  d E =-.151249E+04
   1 F= -.15124877E+04 E0= -.15124877E+04  d E =-.109698E-11

       N       E                     dE             d eps       ncg     rms          rms(c)
DAV:   1    -0.151251792665E+04   -0.15125E+04   -0.11141E+00   920   0.268E+00    0.106E+00
DAV:   2    -0.151249724024E+04    0.20686E-01   -0.14980E-01   992   0.110E+00    0.637E-01
DAV:   3    -0.151248969379E+04    0.75465E-02   -0.25595E-02  1024   0.498E-01    0.391E-01
DAV:   4    -0.151248795640E+04    0.17374E-02   -0.14313E-02  1208   0.346E-01    0.195E-01
DAV:   5    -0.151248785033E+04    0.10607E-03   -0.44291E-03  1168   0.166E-01    0.134E-01
DAV:   6    -0.151248769784E+04    0.15249E-03   -0.80652E-04   640   0.795E-02
   1 F= -.15124877E+04 E0= -.15124877E+04  d E =-.109698E-11

  free  energy   TOTEN  =     -1512.48769784 eV
  energy  without entropy=    -1512.48769784  energy(sigma->0) =    -1512.48769784
```

At this charge every ion could keep its nominal one. It started from the perfect crystal's positions, slightly shaken. In 18 steps F fell by 0.35 eV, E0 ended at −1512.4877 eV, and the largest force ended at 0.055 eV/Å. Its electrons are even in number, and this run had no unpaired spins. The relaxation and the second sampling of k took 77 min of wall time on 16 CPU cores.

Its atoms are O 1 to 72, K 73 to 96, Ti 97, V 98 to 103, Nb 104 to 109, Sb 110 to 114 and Ta 115 to 120. These are the relaxed atoms nearest to the defect, and any others that moved far.

| Atom | From the defect (Å) | Offset x, y, z (Å) | Moved (Å) |
|---|---|---|---|
| Ti97 (the defect's) | 0.00 | 0.00 0.00 0.00 | 0.09 |
| O61 | 1.87 | −0.01 0.01 −1.87 | 0.01 |
| O3 | 1.95 | 1.39 −1.37 0.10 | 0.01 |
| O62 | 1.99 | −1.41 −1.40 0.09 | 0.01 |
| O38 | 1.99 | 1.41 1.40 0.08 | 0.02 |
| O27 | 2.00 | −1.40 1.43 0.10 | 0.02 |
| O40 | 2.10 | −0.04 0.02 2.10 | 0.04 |
| K73 | 3.36 | 0.00 −2.78 −1.88 | 0.02 |
| K85 | 3.38 | −0.01 2.80 −1.88 | 0.02 |
| K89 | 3.38 | 2.81 0.01 −1.88 | 0.02 |
| K93 | 3.39 | −2.82 0.02 −1.88 | 0.03 |
| K86 | 3.41 | −2.74 0.02 2.03 | 0.04 |
| K78 | 3.43 | 0.06 −2.77 2.02 | 0.04 |
| K90 | 3.45 | 0.05 2.79 2.02 | 0.04 |

VASP's levels round the last filled one were these, in eV.

```
 k-point     1 :       0.2300    0.3530    0.2500
  band No.  band energies     occupation
    412       0.3364      2.00000
    413       0.3819      2.00000
    414       0.3904      2.00000
    415       0.4015      2.00000
    416       0.5129      2.00000
    417       0.5674      2.00000
    418       3.0838      0.00000
    419       3.0885      0.00000
    420       3.1107      0.00000
    421       3.1662      0.00000
    422       3.2012      0.00000
    423       3.3055      0.00000
```

The mean potential at the atoms differs from the perfect cell's so that +0.084 eV is added to each, and the perfect cell's highest filled level, 0.637 eV, is taken away. The shares are from VASP's projections on the atoms.

| Band | Level (eV) | Filling | Atoms spanned | Largest shares |
|---|---|---|---|---|
| 417 | 0.01 | 1.00 | 38.7 | O40 5%, O41 5%, O52 5% |
| 418 | 2.53 | 0.00 | 15 | V102 13%, V103 12%, V99 10% |

VASP's potentials at the atoms were these, in eV.

```
       1 -76.6569       2 -76.4231       3 -76.1478       4 -76.6468       5 -77.0961
       6 -76.8886       7 -76.6233       8 -76.6602       9 -76.6352      10 -76.6199
      11 -76.6307      12 -76.6142      13 -76.5905      14 -76.3267      15 -76.1502
      16 -76.6150      17 -77.1019      18 -77.0490      19 -76.5696      20 -76.6358
      21 -76.5814      22 -76.6361      23 -76.5933      24 -76.5612      25 -76.6323
      26 -76.4496      27 -76.0727      28 -76.5762      29 -77.0781      30 -77.0730
      31 -76.5568      32 -76.6260      33 -76.5638      34 -76.5662      35 -76.6305
      36 -76.6116      37 -76.6582      38 -76.3663      39 -76.5445      40 -76.4564
      41 -76.8998      42 -77.1029      43 -76.5260      44 -76.6830      45 -76.6684
      46 -76.6356      47 -76.6341      48 -76.6274      49 -76.6039      50 -76.4141
      51 -76.4866      52 -76.6499      53 -77.0981      54 -77.1284      55 -76.5912
      56 -76.5997      57 -76.6336      58 -76.6398      59 -76.5875      60 -76.5714
      61 -76.3883      62 -76.2959      63 -76.5890      64 -76.6064      65 -77.1058
      66 -77.1088      67 -76.5991      68 -76.5941      69 -76.6096      70 -76.3986
      71 -76.6287      72 -76.6178      73 -13.3290      74 -13.1817      75 -13.2589
      76 -13.4082      77 -13.3409      78 -13.1374      79 -13.2671      80 -13.3981
      81 -13.3476      82 -13.1816      83 -13.2531      84 -13.4081      85 -13.3233
      86 -13.1533      87 -13.2570      88 -13.3914      89 -13.3367      90 -13.1396
      91 -13.2584      92 -13.3978      93 -13.3236      94 -13.1698      95 -13.2210
      96 -13.4026      97 -60.7936      98 -58.0531      99 -58.0051     100 -58.0196
     101 -57.8062     102 -58.0407     103 -58.0579     104 -44.7671     105 -44.9644
     106 -44.9442     107 -44.8127     108 -44.9772     109 -44.8363     110 -96.9330
     111 -96.9925     112 -96.9922     113 -97.0021     114 -97.0136     115 -47.5955
     116 -47.3188     117 -47.5838     118 -47.6105     119 -47.4074     120 -47.4933
```

The point-charge model gives +0.041 eV for the images. Beyond 4.46 Å the 80 far atoms' potentials differ from the model's by +0.109 V, with a scatter of 0.061 V. So E_corr = 0.041 − (−1)(0.109) = +0.150 eV.

E_defect − E_perfect = −1512.4877 − (−1522.7494) = 10.262 eV.

With the second sampling of k the same atoms gave this.

```
   1 F= -.15127244E+04 E0= -.15127244E+04  d E =-.451028E-16
```

There the difference is −1512.7244 − (−1522.8570) = 10.133 eV. The error bar is √(0.129² + 0.061² + 0.001²), which is rounded to 0.14 eV.

Against the pure elements, with E_F = 0, E_f = 10.262 + (0.150) + (−25.543) − (−12.714) + (−1)(−0.052) = −2.37 ± 0.14 eV. It becomes −2.37 + (−5.90) − (−10.22) = 1.96 eV when O-rich and −2.37 + (−0.64) − (−5.93) = 2.92 eV when O-poor.

##### Its transition levels

Only charge −1 counts as a state of its own, so no level is found.

#### The W-on-Sb substitute, on site Sb3

##### Charge +1

VASP printed this energy after each step of the relaxation, in eV, and then these last iterations.

```
   1 F= -.15527980E+04 E0= -.15527980E+04  d E =-.370263E-48
   1 F= -.15527525E+04 E0= -.15527525E+04  d E =-.155275E+04
   2 F= -.15535875E+04 E0= -.15535875E+04  d E =-.155359E+04
   3 F= -.15535647E+04 E0= -.15535647E+04  d E =-.155356E+04
   4 F= -.15536551E+04 E0= -.15536551E+04  d E =-.155366E+04
   5 F= -.15536751E+04 E0= -.15536751E+04  d E =-.155368E+04
   6 F= -.15536813E+04 E0= -.15536813E+04  d E =-.155368E+04
   7 F= -.15536876E+04 E0= -.15536876E+04  d E =-.155369E+04
   8 F= -.15536963E+04 E0= -.15536963E+04  d E =-.155370E+04
   9 F= -.15537027E+04 E0= -.15537027E+04  d E =-.155370E+04
  10 F= -.15537097E+04 E0= -.15537097E+04  d E =-.155371E+04
  11 F= -.15537115E+04 E0= -.15537115E+04  d E =-.155371E+04
  12 F= -.15537120E+04 E0= -.15537120E+04  d E =-.155371E+04
  13 F= -.15537105E+04 E0= -.15537105E+04  d E =-.155371E+04
  14 F= -.15537123E+04 E0= -.15537123E+04  d E =-.155371E+04
  15 F= -.15537121E+04 E0= -.15537121E+04  d E =-.155371E+04
  16 F= -.15537126E+04 E0= -.15537126E+04  d E =-.155371E+04
   1 F= -.15537129E+04 E0= -.15537129E+04  d E =-.960336E-39

       N       E                     dE             d eps       ncg     rms          rms(c)
DAV:   1    -0.155373592280E+04   -0.15537E+04   -0.10471E+00   888   0.258E+00    0.874E-01
DAV:   2    -0.155372444345E+04    0.11479E-01   -0.13454E-01   984   0.101E+00    0.733E-01
DAV:   3    -0.155371777294E+04    0.66705E-02   -0.14864E-02  1048   0.473E-01    0.369E-01
DAV:   4    -0.155371289450E+04    0.48784E-02   -0.18707E-02  1112   0.482E-01    0.169E-01
DAV:   5    -0.155371311669E+04   -0.22218E-03   -0.10687E-02  1136   0.237E-01    0.162E-01
DAV:   6    -0.155371290259E+04    0.21410E-03   -0.13555E-03   800   0.928E-02
   1 F= -.15537129E+04 E0= -.15537129E+04  d E =-.960336E-39

  free  energy   TOTEN  =     -1553.71290259 eV
  energy  without entropy=    -1553.71290259  energy(sigma->0) =    -1553.71290259
```

At this charge every ion could keep its nominal one. It started from the perfect crystal's positions, slightly shaken. In 18 steps F fell by 0.91 eV, E0 ended at −1553.7129 eV, and the largest force ended at 0.031 eV/Å. Its electrons are even in number, and this run had no unpaired spins. The relaxation and the second sampling of k took 36 min of wall time on 16 CPU cores.

Its atoms are O 1 to 72, K 73 to 96, V 97 to 102, Nb 103 to 108, Sb 109 to 113, Ta 114 to 119 and W 120. These are the relaxed atoms nearest to the defect, and any others that moved far.

| Atom | From the defect (Å) | Offset x, y, z (Å) | Moved (Å) |
|---|---|---|---|
| W120 (the defect's) | 0.00 | 0.00 0.00 0.00 | 0.06 |
| O57 | 1.85 | 1.28 −1.34 0.00 | 0.08 |
| O56 | 1.87 | 1.28 1.36 0.00 | 0.08 |
| O58 | 1.91 | −0.08 0.02 1.91 | 0.07 |
| O67 | 1.91 | −0.11 0.02 −1.91 | 0.07 |
| O44 | 2.00 | −1.46 −1.36 0.01 | 0.03 |
| O45 | 2.02 | −1.46 1.40 0.01 | 0.03 |
| K75 | 3.41 | 0.01 −2.80 −1.94 | 0.01 |
| K92 | 3.41 | 2.77 0.02 1.99 | 0.01 |
| K95 | 3.42 | −2.82 0.01 −1.94 | 0.01 |
| K76 | 3.43 | −0.04 −2.79 2.00 | 0.00 |
| K87 | 3.43 | 0.02 2.83 −1.95 | 0.01 |
| K79 | 3.44 | 2.83 0.02 −1.95 | 0.00 |
| K88 | 3.46 | −0.03 2.82 2.00 | 0.01 |

VASP's levels round the last filled one were these, in eV.

```
 k-point     1 :       0.2300    0.3530    0.2500
  band No.  band energies     occupation
    409       0.2433      2.00000
    410       0.2939      2.00000
    411       0.3609      2.00000
    412       0.3658      2.00000
    413       0.4431      2.00000
    414       0.5353      2.00000
    415       2.9629      0.00000
    416       3.0003      0.00000
    417       3.1268      0.00000
    418       3.1444      0.00000
    419       3.1865      0.00000
    420       3.2964      0.00000
```

The mean potential at the atoms differs from the perfect cell's so that +0.104 eV is added to each, and the perfect cell's highest filled level, 0.637 eV, is taken away. The shares are from VASP's projections on the atoms.

| Band | Level (eV) | Filling | Atoms spanned | Largest shares |
|---|---|---|---|---|
| 414 | 0.00 | 1.00 | 40.7 | O7 4%, O4 4%, O28 4% |
| 415 | 2.43 | 0.00 | 10.1 | V102 21%, V101 16%, V97 10% |

VASP's potentials at the atoms were these, in eV.

```
       1 -76.6033       2 -76.5592       3 -76.5174       4 -76.6027       5 -77.0497
       6 -77.0485       7 -76.5878       8 -76.8376       9 -76.6729      10 -76.6102
      11 -76.5870      12 -76.5214      13 -76.5147      14 -76.5268      15 -76.4875
      16 -76.6008      17 -77.0756      18 -77.0739      19 -76.5538      20 -76.6158
      21 -76.6348      22 -76.5680      23 -76.5044      24 -76.4723      25 -76.5945
      26 -76.5890      27 -76.5639      28 -76.5299      29 -77.0532      30 -77.0471
      31 -76.5400      32 -76.6268      33 -76.5831      34 -76.5335      35 -76.5453
      36 -76.5285      37 -76.6443      38 -76.5332      39 -76.5507      40 -76.5975
      41 -77.0906      42 -77.0810      43 -76.5916      44 -76.6440      45 -76.7159
      46 -76.6397      47 -76.5350      48 -76.5781      49 -76.7400      50 -76.5265
      51 -76.5111      52 -76.6277      53 -77.1032      54 -77.0968      55 -76.5761
      56 -76.9718      57 -77.0589      58 -76.7949      59 -76.5497      60 -76.5306
      61 -76.5963      62 -76.6000      63 -76.5925      64 -76.7425      65 -77.1571
      66 -77.1551      67 -76.8355      68 -76.8473      69 -76.8594      70 -76.5428
      71 -76.5907      72 -76.5754      73 -13.2483      74 -13.1073      75 -13.1257
      76 -13.2438      77 -13.2359      78 -13.1209      79 -13.1580      80 -13.2963
      81 -13.2497      82 -13.1190      83 -13.1590      84 -13.2863      85 -13.2394
      86 -13.1145      87 -13.1476      88 -13.2649      89 -13.2550      90 -13.0966
      91 -13.1924      92 -13.2785      93 -13.2538      94 -13.1208      95 -13.1375
      96 -13.2511      97 -58.0205      98 -58.0118      99 -57.9900     100 -58.0209
     101 -58.0365     102 -58.0826     103 -44.9162     104 -44.8988     105 -44.8944
     106 -44.9411     107 -44.9351     108 -44.9112     109 -96.9573     110 -96.9101
     111 -96.9828     112 -96.9424     113 -96.9449     114 -47.5776     115 -47.5018
     116 -47.5443     117 -47.6161     118 -47.5492     119 -47.5402     120 -51.7121
```

The point-charge model gives +0.041 eV for the images. Beyond 4.46 Å the 82 far atoms' potentials differ from the model's by +0.101 V, with a scatter of 0.065 V. So E_corr = 0.041 − (+1)(0.101) = −0.060 eV.

E_defect − E_perfect = −1553.7129 − (−1522.7494) = −30.963 eV.

With the second sampling of k the same atoms gave this.

```
   1 F= -.15539984E+04 E0= -.15539984E+04  d E =-.205491E-14
```

There the difference is −1553.9984 − (−1522.8570) = −31.141 eV. The error bar is √(0.178² + 0.065² + 0.000²), which is rounded to 0.19 eV.

Against the pure elements, with E_F = 0, E_f = −30.963 + (−0.060) + (−25.543) − (−51.384) + (+1)(−0.052) = −5.23 ± 0.19 eV. It becomes −5.23 + (−5.90) − (−9.24) = −1.89 eV when O-rich and −5.23 + (−0.64) − (−2.81) = −3.07 eV when O-poor.

##### Charge 0

VASP printed this energy after each step of the relaxation, in eV, and then these last iterations.

```
   1 F= -.15493657E+04 E0= -.15493657E+04  d E =-.231296E-12  mag=     1.0000
   1 F= -.15498600E+04 E0= -.15498600E+04  d E =-.154986E+04  mag=     1.0006
   2 F= -.15507424E+04 E0= -.15507424E+04  d E =-.155074E+04  mag=     1.0002
   3 F= -.15508305E+04 E0= -.15508305E+04  d E =-.155083E+04  mag=     0.9999
   4 F= -.15509123E+04 E0= -.15509123E+04  d E =-.155091E+04  mag=     1.0000
   5 F= -.15509181E+04 E0= -.15509181E+04  d E =-.155092E+04  mag=     1.0000
   6 F= -.15509355E+04 E0= -.15509355E+04  d E =-.155094E+04  mag=     0.9999
   7 F= -.15509386E+04 E0= -.15509386E+04  d E =-.155094E+04  mag=     1.0000
   8 F= -.15509424E+04 E0= -.15509424E+04  d E =-.155094E+04  mag=     1.0001
   9 F= -.15509460E+04 E0= -.15509460E+04  d E =-.155095E+04  mag=     1.0000
  10 F= -.15509484E+04 E0= -.15509484E+04  d E =-.155095E+04  mag=     0.9999
  11 F= -.15509511E+04 E0= -.15509511E+04  d E =-.155095E+04  mag=     0.9999
  12 F= -.15509524E+04 E0= -.15509524E+04  d E =-.155095E+04  mag=     0.9998
  13 F= -.15509541E+04 E0= -.15509541E+04  d E =-.155095E+04  mag=     0.9999
  14 F= -.15509554E+04 E0= -.15509554E+04  d E =-.155096E+04  mag=     1.0000
  15 F= -.15509557E+04 E0= -.15509557E+04  d E =-.155096E+04  mag=     1.0000
  16 F= -.15509563E+04 E0= -.15509563E+04  d E =-.155096E+04  mag=     1.0000
  17 F= -.15509567E+04 E0= -.15509567E+04  d E =-.155096E+04  mag=     1.0000
  18 F= -.15509572E+04 E0= -.15509572E+04  d E =-.155096E+04  mag=     1.0000
   1 F= -.15509572E+04 E0= -.15509572E+04  d E =-.132886E-11  mag=     1.0000

       N       E                     dE             d eps       ncg     rms          rms(c)
...
DAV:   4    -0.155096248212E+04    0.12734E-01   -0.46368E-02  2448   0.726E-01    0.488E-01
DAV:   5    -0.155096173642E+04    0.74571E-03   -0.37421E-02  2432   0.477E-01    0.591E-01
DAV:   6    -0.155095892467E+04    0.28117E-02   -0.18254E-02  2176   0.351E-01    0.214E-01
DAV:   7    -0.155095791942E+04    0.10053E-02   -0.39021E-03  2264   0.195E-01    0.103E-01
DAV:   8    -0.155095737978E+04    0.53963E-03   -0.14460E-03  1576   0.160E-01    0.857E-02
DAV:   9    -0.155095718341E+04    0.19637E-03   -0.12567E-03  1464   0.123E-01
   1 F= -.15509572E+04 E0= -.15509572E+04  d E =-.132886E-11  mag=     1.0000

  free  energy   TOTEN  =     -1550.95718341 eV
  energy  without entropy=    -1550.95718341  energy(sigma->0) =    -1550.95718341
```

It has 1 electron more than the nominal charges would give. It started from PET-MAD's structure, with the bonds round one or two ions bent to hold the extra charge, slightly shaken. In 20 steps F fell by 1.59 eV, E0 ended at −1550.9572 eV, and the largest force ended at 0.047 eV/Å. The cell's moment is 1.00 μB. The relaxation and the second sampling of k took 75 min of wall time on 16 CPU cores.

Its atoms are O 1 to 72, K 73 to 96, V 97 to 102, Nb 103 to 108, Sb 109 to 113, Ta 114 to 119 and W 120. These are the relaxed atoms nearest to the defect, and any others that moved far or hold much spin, with the moments that VASP found in their spheres.

| Atom | From the defect (Å) | Offset x, y, z (Å) | Moved (Å) | Moment (μB) |
|---|---|---|---|---|
| W120 (the defect's) | 0.00 | 0.00 0.00 0.00 | 0.04 | 0.05 |
| O67 | 1.87 | −0.05 −0.02 −1.86 | 0.13 | −0.01 |
| O56 | 1.88 | 1.33 1.32 0.02 | 0.07 | 0.00 |
| O57 | 1.93 | 1.33 −1.40 0.03 | 0.06 | 0.00 |
| O45 | 1.94 | −1.40 1.33 0.07 | 0.08 | 0.00 |
| O58 | 1.94 | −0.02 −0.05 1.94 | 0.04 | 0.00 |
| O44 | 2.00 | −1.42 −1.41 0.02 | 0.02 | 0.00 |
| K95 | 3.39 | −2.78 −0.02 −1.94 | 0.02 | 0.00 |
| K87 | 3.41 | 0.03 2.80 −1.94 | 0.02 | 0.00 |
| K75 | 3.43 | 0.04 −2.81 −1.96 | 0.02 | 0.00 |
| K88 | 3.43 | 0.00 2.78 2.01 | 0.02 | 0.00 |
| K92 | 3.43 | 2.80 −0.03 1.99 | 0.01 | 0.00 |
| K79 | 3.45 | 2.84 −0.03 −1.96 | 0.04 | 0.00 |
| K76 | 3.46 | −0.01 −2.83 2.00 | 0.01 | 0.00 |
| V102 | 3.84 | 0.21 0.08 −3.83 | 0.15 | 0.20 |
| V101 | 5.35 | −2.54 2.77 −3.80 | 0.02 | 0.61 |

VASP's levels round the last filled one were these, in eV.

```
 spin component 1
 k-point     1 :       0.2300    0.3530    0.2500
  band No.  band energies     occupation
    410       0.3003      1.00000
    411       0.3623      1.00000
    412       0.4084      1.00000
    413       0.5051      1.00000
    414       0.5315      1.00000
    415       2.4896      1.00000
    416       3.0013      0.00000
    417       3.1074      0.00000
    418       3.1347      0.00000
    419       3.1881      0.00000
    420       3.2588      0.00000
    421       3.2706      0.00000
 spin component 2
 k-point     1 :       0.2300    0.3530    0.2500
  band No.  band energies     occupation
    409       0.2899      1.00000
    410       0.2966      1.00000
    411       0.3566      1.00000
    412       0.4077      1.00000
    413       0.5109      1.00000
    414       0.5249      1.00000
    415       3.0483      0.00000
    416       3.1046      0.00000
    417       3.1288      0.00000
    418       3.2063      0.00000
    419       3.2459      0.00000
    420       3.2863      0.00000
```

The mean potential at the atoms differs from the perfect cell's so that +0.075 eV is added to each, and the perfect cell's highest filled level, 0.637 eV, is taken away. The shares are from VASP's projections on the atoms.

| Spin | Band | Level (eV) | Filling | Atoms spanned | Largest shares |
|---|---|---|---|---|---|
| up | 415 | 1.93 | 1.00 | 4.1 | V101 46%, V102 15%, V97 6% |
| up | 416 | 2.44 | 0.00 | 11.5 | V102 19%, V100 13%, V98 13% |
| down | 414 | −0.04 | 1.00 | 44.8 | O4 4%, O28 4%, O29 3% |
| down | 415 | 2.49 | 0.00 | 11.8 | V98 16%, V100 14%, V102 14% |

The extra carrier sits on V101, 5.3 Å away, so this state is a polaron at a distance from the defect, and a nearer ion might bind it more strongly.

E_defect − E_perfect = −1550.9572 − (−1522.7494) = −28.208 eV.

With the second sampling of k the same atoms gave this.

```
   1 F= -.15511467E+04 E0= -.15511467E+04  d E =-.144165E-17  mag=     1.0000
```

There the difference is −1551.1467 − (−1522.8570) = −28.290 eV. The error bar is √(0.082² + 0.001²), which is rounded to 0.08 eV.

Against the pure elements, with E_F = 0, E_f = −28.208 + (−25.543) − (−51.384) = −2.37 ± 0.08 eV. It becomes −2.37 + (−5.90) − (−9.24) = 0.98 eV when O-rich and −2.37 + (−0.64) − (−2.81) = −0.20 eV when O-poor.

##### Charge −1, with two parallel spins

VASP printed this energy after each step of the relaxation, in eV, and then these last iterations.

```
   1 F= -.15479033E+04 E0= -.15479033E+04  d E =-.263161E-08  mag=     2.0000
   1 F= -.15479682E+04 E0= -.15479682E+04  d E =-.154797E+04  mag=     2.0000
   2 F= -.15480773E+04 E0= -.15480773E+04  d E =-.154808E+04  mag=     2.0000
   3 F= -.15480951E+04 E0= -.15480951E+04  d E =-.154810E+04  mag=     2.0000
   4 F= -.15481110E+04 E0= -.15481110E+04  d E =-.154811E+04  mag=     2.0000
   5 F= -.15481178E+04 E0= -.15481178E+04  d E =-.154812E+04  mag=     2.0000
   6 F= -.15481254E+04 E0= -.15481254E+04  d E =-.154813E+04  mag=     2.0000
   7 F= -.15481286E+04 E0= -.15481286E+04  d E =-.154813E+04  mag=     2.0000
   8 F= -.15481315E+04 E0= -.15481315E+04  d E =-.154813E+04  mag=     2.0000
   9 F= -.15481331E+04 E0= -.15481331E+04  d E =-.154813E+04  mag=     2.0000
  10 F= -.15481345E+04 E0= -.15481345E+04  d E =-.154813E+04  mag=     2.0000
  11 F= -.15481349E+04 E0= -.15481349E+04  d E =-.154813E+04  mag=     2.0000
  12 F= -.15481356E+04 E0= -.15481356E+04  d E =-.154814E+04  mag=     2.0000
   1 F= -.15481362E+04 E0= -.15481362E+04  d E =-.156380E-21  mag=     2.0000

       N       E                     dE             d eps       ncg     rms          rms(c)
...
DAV:   5    -0.154814159746E+04    0.48004E-02   -0.65301E-02  2368   0.693E-01    0.719E-01
DAV:   6    -0.154814006388E+04    0.15336E-02   -0.50171E-02  2216   0.512E-01    0.610E-01
DAV:   7    -0.154813695032E+04    0.31136E-02   -0.17774E-02  2408   0.339E-01    0.285E-01
DAV:   8    -0.154813675232E+04    0.19800E-03   -0.71441E-03  2192   0.217E-01    0.209E-01
DAV:   9    -0.154813633901E+04    0.41331E-03   -0.21083E-03  1872   0.151E-01    0.989E-02
DAV:  10    -0.154813621085E+04    0.12816E-03   -0.78530E-04  1272   0.941E-02
   1 F= -.15481362E+04 E0= -.15481362E+04  d E =-.156380E-21  mag=     2.0000

  free  energy   TOTEN  =     -1548.13621085 eV
  energy  without entropy=    -1548.13621085  energy(sigma->0) =    -1548.13621085
```

It has 2 electrons more than the nominal charges would give. It started from the neutral state's atoms. In 14 steps F fell by 0.23 eV, E0 ended at −1548.1362 eV, and the largest force ended at 0.043 eV/Å. The cell's moment was held at 2.00 μB. The relaxation and the second sampling of k took 30 min of wall time on 16 CPU cores.

Its atoms are O 1 to 72, K 73 to 96, V 97 to 102, Nb 103 to 108, Sb 109 to 113, Ta 114 to 119 and W 120. These are the relaxed atoms nearest to the defect, and any others that moved far or hold much spin, with the moments that VASP found in their spheres.

| Atom | From the defect (Å) | Offset x, y, z (Å) | Moved (Å) | Moment (μB) |
|---|---|---|---|---|
| W120 (the defect's) | 0.00 | 0.00 0.00 0.00 | 0.03 | 0.12 |
| O67 | 1.85 | 0.01 0.04 −1.85 | 0.18 | −0.02 |
| O56 | 1.92 | 1.37 1.35 0.06 | 0.08 | 0.00 |
| O45 | 1.93 | −1.38 1.35 0.07 | 0.09 | −0.01 |
| O57 | 1.94 | 1.35 −1.39 0.03 | 0.07 | 0.00 |
| O58 | 1.95 | 0.00 −0.03 1.95 | 0.02 | 0.01 |
| O44 | 1.98 | −1.40 −1.39 0.01 | 0.04 | 0.00 |
| K95 | 3.41 | −2.79 −0.01 −1.96 | 0.02 | 0.00 |
| K75 | 3.42 | 0.05 −2.80 −1.96 | 0.03 | 0.00 |
| K87 | 3.42 | 0.04 2.80 −1.95 | 0.02 | 0.00 |
| K88 | 3.44 | 0.01 2.79 2.00 | 0.02 | 0.00 |
| K92 | 3.44 | 2.81 −0.02 1.99 | 0.01 | 0.00 |
| K76 | 3.45 | 0.00 −2.82 1.99 | 0.02 | 0.00 |
| K79 | 3.45 | 2.84 −0.03 −1.96 | 0.04 | 0.00 |
| V102 | 3.82 | 0.21 0.09 −3.81 | 0.15 | 0.72 |
| V101 | 5.37 | −2.56 2.79 −3.80 | 0.04 | 0.66 |
| V100 | 5.60 | 3.06 2.67 −3.86 | 0.15 | 0.17 |
| V97 | 5.72 | 3.12 −2.86 −3.84 | 0.03 | 0.13 |

VASP's levels round the last filled one were these, in eV.

```
 spin component 1
 k-point     1 :       0.2300    0.3530    0.2500
  band No.  band energies     occupation
    411       0.4089      1.00000
    412       0.4176      1.00000
    413       0.5193      1.00000
    414       0.6112      1.00000
    415       2.4580      1.00000
    416       2.5723      1.00000
    417       3.0672      0.00000
    418       3.1101      0.00000
    419       3.1629      0.00000
    420       3.2041      0.00000
    421       3.2174      0.00000
    422       3.2679      0.00000
 spin component 2
 k-point     1 :       0.2300    0.3530    0.2500
  band No.  band energies     occupation
    409       0.3077      1.00000
    410       0.3495      1.00000
    411       0.4040      1.00000
    412       0.4186      1.00000
    413       0.5180      1.00000
    414       0.6229      1.00000
    415       3.1269      0.00000
    416       3.1404      0.00000
    417       3.1960      0.00000
    418       3.2442      0.00000
    419       3.2953      0.00000
    420       3.3094      0.00000
```

The mean potential at the atoms differs from the perfect cell's so that +0.045 eV is added to each, and the perfect cell's highest filled level, 0.637 eV, is taken away. The shares are from VASP's projections on the atoms.

| Spin | Band | Level (eV) | Filling | Atoms spanned | Largest shares |
|---|---|---|---|---|---|
| up | 415 | 1.87 | 1.00 | 5.4 | V101 37%, V102 20%, V97 6% |
| up | 416 | 1.98 | 1.00 | 6.4 | V102 34%, V101 13%, V100 10% |
| up | 417 | 2.47 | 0.00 | 7 | V98 26%, V100 22%, V99 15% |
| down | 414 | 0.03 | 1.00 | 18.9 | O40 13%, O41 10%, O65 9% |
| down | 415 | 2.53 | 0.00 | 7.1 | V98 25%, V99 21%, V100 15% |

VASP's potentials at the atoms were these, in eV.

```
       1 -76.6087       2 -76.5136       3 -76.5509       4 -76.6130       5 -77.0692
       6 -77.0498       7 -76.6827       8 -76.7217       9 -76.7119      10 -76.6354
      11 -76.5533      12 -76.5747      13 -76.5840      14 -76.4871      15 -76.5023
      16 -76.6478      17 -77.0672      18 -77.0326      19 -76.6157      20 -76.7076
      21 -76.6796      22 -76.6031      23 -76.5452      24 -76.5246      25 -76.5919
      26 -76.5806      27 -76.5720      28 -76.6112      29 -77.0808      30 -77.1009
      31 -76.6025      32 -76.6873      33 -76.6151      34 -76.5191      35 -76.5836
      36 -76.5703      37 -76.3937      38 -76.5227      39 -76.4829      40 -76.4183
      41 -76.3775      42 -77.0025      43 -76.6348      44 -76.7541      45 -76.7899
      46 -76.5251      47 -76.5892      48 -76.5616      49 -76.4918      50 -76.5149
      51 -76.4242      52 -76.5411      53 -76.9227      54 -76.1430      55 -76.5274
      56 -76.8412      57 -76.7598      58 -76.5598      59 -76.5256      60 -76.4871
      61 -76.5588      62 -76.5013      63 -76.4561      64 -76.3877      65 -76.1869
      66 -76.3719      67 -76.9940      68 -76.6562      69 -76.7212      70 -76.4389
      71 -76.5480      72 -76.5315      73 -13.3192      74 -13.1877      75 -13.2506
      76 -13.3591      77 -13.3341      78 -13.1091      79 -13.2106      80 -13.3870
      81 -13.3433      82 -13.2545      83 -13.3004      84 -13.3982      85 -13.3251
      86 -13.0748      87 -13.1654      88 -13.3528      89 -13.3199      90 -13.1940
      91 -13.2938      92 -13.3632      93 -13.3179      94 -13.1274      95 -13.1875
      96 -13.3467      97 -57.9476      98 -57.9439      99 -58.0312     100 -57.7877
     101 -57.0750     102 -56.9437     103 -44.8900     104 -44.9201     105 -44.9155
     106 -44.7191     107 -44.7870     108 -44.8062     109 -96.9214     110 -96.9475
     111 -97.0386     112 -96.8675     113 -96.8556     114 -47.6066     115 -47.5029
     116 -47.5009     117 -47.4835     118 -47.2553     119 -47.4737     120 -51.5356
```

The point-charge model gives +0.041 eV for the images. Beyond 4.46 Å the 78 far atoms' potentials differ from the model's by +0.032 V, with a scatter of 0.149 V. So E_corr = 0.041 − (−1)(0.032) = +0.073 eV.

E_defect − E_perfect = −1548.1362 − (−1522.7494) = −25.387 eV.

With the second sampling of k the same atoms gave this.

```
   1 F= -.15483079E+04 E0= -.15483079E+04  d E =-.345088E-18  mag=     2.0000
```

There the difference is −1548.3079 − (−1522.8570) = −25.451 eV. The error bar is √(0.064² + 0.149² + 0.001²), which is rounded to 0.16 eV.

Against the pure elements, with E_F = 0, E_f = −25.387 + (0.073) + (−25.543) − (−51.384) + (−1)(−0.052) = 0.58 ± 0.16 eV. It becomes 0.58 + (−5.90) − (−9.24) = 3.92 eV when O-rich and 0.58 + (−0.64) − (−2.81) = 2.74 eV when O-poor.

##### Charge −1, another start

VASP printed this energy after each step of the relaxation, in eV, and then these last iterations.

```
   1 F= -.15477445E+04 E0= -.15477430E+04  d E =-.311060E-02
   1 F= -.15477883E+04 E0= -.15477883E+04  d E =-.154779E+04
   2 F= -.15478704E+04 E0= -.15478704E+04  d E =-.154787E+04
   3 F= -.15478809E+04 E0= -.15478808E+04  d E =-.154788E+04
   4 F= -.15478937E+04 E0= -.15478937E+04  d E =-.154789E+04
   5 F= -.15478968E+04 E0= -.15478968E+04  d E =-.154790E+04
   6 F= -.15478996E+04 E0= -.15478996E+04  d E =-.154790E+04
   7 F= -.15479003E+04 E0= -.15479003E+04  d E =-.154790E+04
   8 F= -.15479012E+04 E0= -.15479012E+04  d E =-.154790E+04
   1 F= -.15479013E+04 E0= -.15479013E+04  d E =-.171956E-06

       N       E                     dE             d eps       ncg     rms          rms(c)
...
DAV:   3    -0.154791107575E+04    0.15581E-01   -0.17888E-01  1192   0.902E-01    0.859E-01
DAV:   4    -0.154790443859E+04    0.66372E-02   -0.79584E-02  1192   0.607E-01    0.573E-01
DAV:   5    -0.154790176645E+04    0.26721E-02   -0.22263E-02  1192   0.353E-01    0.258E-01
DAV:   6    -0.154790155828E+04    0.20817E-03   -0.70567E-03  1120   0.185E-01    0.158E-01
DAV:   7    -0.154790147397E+04    0.84307E-04   -0.38483E-03   976   0.135E-01    0.175E-01
DAV:   8    -0.154790127426E+04    0.19971E-03   -0.19069E-03   808   0.926E-02
   1 F= -.15479013E+04 E0= -.15479013E+04  d E =-.171956E-06

  free  energy   TOTEN  =     -1547.90127426 eV
  energy  without entropy=    -1547.90127409  energy(sigma->0) =    -1547.90127418
```

It started from the neutral state's atoms. In 10 steps F fell by 0.16 eV, E0 ended at −1547.9013 eV, and the largest force ended at 0.037 eV/Å. Its electrons are even in number, and this run had no unpaired spins. The relaxation and the second sampling of k took 33 min of wall time on 16 CPU cores.

Its atoms are O 1 to 72, K 73 to 96, V 97 to 102, Nb 103 to 108, Sb 109 to 113, Ta 114 to 119 and W 120. These are the relaxed atoms nearest to the defect, and any others that moved far.

| Atom | From the defect (Å) | Offset x, y, z (Å) | Moved (Å) |
|---|---|---|---|
| W120 (the defect's) | 0.00 | 0.00 0.00 0.00 | 0.03 |
| O56 | 1.88 | 1.34 1.32 0.02 | 0.07 |
| O67 | 1.89 | −0.02 −0.05 −1.89 | 0.12 |
| O45 | 1.94 | −1.40 1.34 0.05 | 0.06 |
| O58 | 1.95 | −0.01 −0.05 1.95 | 0.03 |
| O57 | 1.96 | 1.36 −1.41 0.03 | 0.05 |
| O44 | 1.99 | −1.40 −1.41 0.02 | 0.03 |
| K95 | 3.38 | −2.76 −0.01 −1.95 | 0.02 |
| K87 | 3.40 | 0.03 2.79 −1.94 | 0.03 |
| K88 | 3.42 | 0.00 2.77 2.01 | 0.02 |
| K75 | 3.43 | 0.07 −2.81 −1.96 | 0.03 |
| K92 | 3.44 | 2.80 −0.03 1.99 | 0.01 |
| K79 | 3.45 | 2.84 −0.03 −1.95 | 0.04 |
| K96 | 3.45 | −2.82 −0.02 2.00 | 0.02 |

VASP's levels round the last filled one were these, in eV.

```
 k-point     1 :       0.2300    0.3530    0.2500
  band No.  band energies     occupation
    410       0.3679      2.00000
    411       0.3741      2.00000
    412       0.4192      2.00000
    413       0.5346      2.00000
    414       0.6422      2.00000
    415       2.9072      2.00000
    416       3.0446      0.00000
    417       3.0666      0.00000
    418       3.1984      0.00000
    419       3.2280      0.00000
    420       3.3141      0.00000
    421       3.3375      0.00000
```

The mean potential at the atoms differs from the perfect cell's so that +0.053 eV is added to each, and the perfect cell's highest filled level, 0.637 eV, is taken away. The shares are from VASP's projections on the atoms.

| Band | Level (eV) | Filling | Atoms spanned | Largest shares |
|---|---|---|---|---|
| 415 | 2.32 | 1.00 | 8 | V101 21%, V102 19%, V97 15% |
| 416 | 2.46 | 0.00 | 10.9 | V98 20%, V100 16%, V102 10% |

The orbital that holds the electron, or part of it, spans 8 atoms and lies near the conduction band's edge, so the electron has gone to the band. Another start for this charge left no carrier in a band, and that one counts as the defect's own state. Its cell's energy is 0.23 eV lower than this.

##### Its transition levels

Its lowest states cross where E_F = (−2.37 − (−5.23))/1 = 2.87 eV, from +1 to 0 and E_F = (0.58 − (−2.37))/1 = 2.95 eV, from 0 to −1.

#### The Ba-on-K substitute, on site K8

##### Charge +1

VASP printed this energy after each step of the relaxation, in eV, and then these last iterations.

```
   1 F= -.15479961E+04 E0= -.15479961E+04  d E =-.186806E-15
   1 F= -.15469664E+04 E0= -.15469664E+04  d E =-.154697E+04
   2 F= -.15484823E+04 E0= -.15484823E+04  d E =-.154848E+04
   3 F= -.15484792E+04 E0= -.15484792E+04  d E =-.154848E+04
   4 F= -.15485034E+04 E0= -.15485034E+04  d E =-.154850E+04
   5 F= -.15485030E+04 E0= -.15485030E+04  d E =-.154850E+04
   6 F= -.15485085E+04 E0= -.15485085E+04  d E =-.154851E+04
   7 F= -.15485083E+04 E0= -.15485083E+04  d E =-.154851E+04
   8 F= -.15485090E+04 E0= -.15485090E+04  d E =-.154851E+04
   9 F= -.15485089E+04 E0= -.15485089E+04  d E =-.154851E+04
  10 F= -.15485092E+04 E0= -.15485092E+04  d E =-.154851E+04
  11 F= -.15485079E+04 E0= -.15485079E+04  d E =-.154851E+04
  12 F= -.15485092E+04 E0= -.15485092E+04  d E =-.154851E+04
   1 F= -.15485092E+04 E0= -.15485092E+04  d E =-.138096E-13

       N       E                     dE             d eps       ncg     rms          rms(c)
...
DAV:   2    -0.154852318961E+04    0.13304E-01   -0.15723E-01   976   0.111E+00    0.595E-01
DAV:   3    -0.154851286099E+04    0.10329E-01   -0.18878E-02  1000   0.593E-01    0.353E-01
DAV:   4    -0.154850985544E+04    0.30056E-02   -0.25704E-02  1200   0.484E-01    0.207E-01
DAV:   5    -0.154850973224E+04    0.12320E-03   -0.92705E-03  1192   0.237E-01    0.178E-01
DAV:   6    -0.154850934810E+04    0.38414E-03   -0.20814E-03   920   0.122E-01    0.107E-01
DAV:   7    -0.154850918263E+04    0.16547E-03   -0.88586E-04   640   0.970E-02
   1 F= -.15485092E+04 E0= -.15485092E+04  d E =-.138096E-13

  free  energy   TOTEN  =     -1548.50918263 eV
  energy  without entropy=    -1548.50918263  energy(sigma->0) =    -1548.50918263
```

At this charge every ion could keep its nominal one. It started from the perfect crystal's positions, slightly shaken. In 14 steps F fell by 0.51 eV, E0 ended at −1548.5092 eV, and the largest force ended at 0.029 eV/Å. Its electrons are even in number, and this run had no unpaired spins. The relaxation and the second sampling of k took 26 min of wall time on 16 CPU cores.

Its atoms are O 1 to 72, K 73 to 95, V 96 to 101, Nb 102 to 107, Sb 108 to 113, Ba 114 and Ta 115 to 120. These are the relaxed atoms nearest to the defect, and any others that moved far.

| Atom | From the defect (Å) | Offset x, y, z (Å) | Moved (Å) |
|---|---|---|---|
| Ba114 (the defect's) | 0.00 | 0.00 0.00 0.00 | 0.00 |
| O70 | 2.79 | 0.01 2.79 0.02 | 0.02 |
| O34 | 2.79 | 0.01 −2.79 0.02 | 0.02 |
| O59 | 2.79 | −1.38 1.40 1.98 | 0.02 |
| O56 | 2.79 | −1.41 1.38 −1.98 | 0.01 |
| O60 | 2.79 | −1.38 −1.40 1.98 | 0.02 |
| O33 | 2.80 | 1.42 1.39 −1.96 | 0.02 |
| O32 | 2.80 | 1.42 −1.39 −1.96 | 0.02 |
| O57 | 2.80 | −1.41 −1.39 −1.98 | 0.01 |
| O58 | 2.80 | −2.80 0.00 −0.02 | 0.01 |
| O35 | 2.81 | 1.42 −1.39 1.98 | 0.01 |
| O36 | 2.81 | 1.42 1.39 1.98 | 0.01 |
| O10 | 2.81 | 2.81 0.00 0.01 | 0.01 |
| Sb113 | 3.46 | −2.83 0.00 −2.00 | 0.02 |

VASP's levels round the last filled one were these, in eV.

```
 k-point     1 :       0.2300    0.3530    0.2500
  band No.  band energies     occupation
    410       0.4323      2.00000
    411       0.4926      2.00000
    412       0.5770      2.00000
    413       0.6128      2.00000
    414       0.6160      2.00000
    415       0.7415      2.00000
    416       3.3236      0.00000
    417       3.3305      0.00000
    418       3.3432      0.00000
    419       3.3683      0.00000
    420       3.4204      0.00000
    421       3.5512      0.00000
```

The mean potential at the atoms differs from the perfect cell's so that −0.121 eV is added to each, and the perfect cell's highest filled level, 0.637 eV, is taken away. The shares are from VASP's projections on the atoms.

| Band | Level (eV) | Filling | Atoms spanned | Largest shares |
|---|---|---|---|---|
| 415 | −0.02 | 1.00 | 42.4 | O28 4%, O52 4%, O31 4% |
| 416 | 2.57 | 0.00 | 13.7 | V99 13%, V98 13%, V97 12% |

VASP's potentials at the atoms were these, in eV.

```
       1 -76.4387       2 -76.3275       3 -76.3110       4 -76.4393       5 -76.8617
       6 -76.8512       7 -76.4512       8 -76.4870       9 -76.4753      10 -76.3698
      11 -76.4927      12 -76.4408      13 -76.3272      14 -76.3025      15 -76.2787
      16 -76.4358      17 -76.8708      18 -76.8630      19 -76.4117      20 -76.4772
      21 -76.4624      22 -76.3662      23 -76.3936      24 -76.3814      25 -76.4320
      26 -76.3642      27 -76.3531      28 -76.3303      29 -76.8278      30 -76.8314
      31 -76.3270      32 -76.3390      33 -76.3149      34 -76.2637      35 -76.3470
      36 -76.3394      37 -76.3776      38 -76.3155      39 -76.3113      40 -76.4428
      41 -76.8662      42 -76.8600      43 -76.4552      44 -76.4999      45 -76.4770
      46 -76.3833      47 -76.4431      48 -76.4726      49 -76.4347      50 -76.3076
      51 -76.2763      52 -76.3812      53 -76.8584      54 -76.8432      55 -76.3387
      56 -76.3356      57 -76.3260      58 -76.3331      59 -76.3247      60 -76.2902
      61 -76.4367      62 -76.3759      63 -76.3545      64 -76.3890      65 -76.8536
      66 -76.8434      67 -76.3902      68 -76.4594      69 -76.4375      70 -76.2679
      71 -76.4614      72 -76.4356      73 -13.0355      74 -12.8851      75 -12.9285
      76 -13.0688      77 -13.0432      78 -12.8814      79 -12.9335      80 -13.0891
      81 -13.0592      82 -12.8896      83 -12.9174      84 -13.0638      85 -13.0504
      86 -12.8774      87 -12.9182      88 -13.0664      89 -13.0609      90 -12.8714
      91 -12.9509      92 -13.0549      93 -12.8975      94 -12.9243      95 -13.0763
      96 -57.8263      97 -57.7812      98 -57.7848      99 -57.8206     100 -57.7657
     101 -57.7948     102 -44.6983     103 -44.7352     104 -44.6886     105 -44.6878
     106 -44.7310     107 -44.6879     108 -96.7244     109 -96.7407     110 -96.7606
     111 -96.7230     112 -96.7457     113 -96.7411     114 -40.5239     115 -47.3670
     116 -47.2801     117 -47.3250     118 -47.3843     119 -47.2890     120 -47.3303
```

The point-charge model gives +0.041 eV for the images. Beyond 4.46 Å the 93 far atoms' potentials differ from the model's by −0.105 V, with a scatter of 0.050 V. So E_corr = 0.041 − (+1)(−0.105) = +0.146 eV.

E_defect − E_perfect = −1548.5092 − (−1522.7494) = −25.760 eV.

With the second sampling of k the same atoms gave this.

```
   1 F= -.15486124E+04 E0= -.15486124E+04  d E =-.555090E-16
```

There the difference is −1548.6124 − (−1522.8570) = −25.755 eV. The error bar is √(0.004² + 0.050² + 0.000²), which is rounded to 0.05 eV.

Against the pure elements, with E_F = 0, E_f = −25.760 + (0.146) + (−5.710) − (−26.195) + (+1)(−0.052) = −5.18 ± 0.05 eV. It becomes −5.18 + (−3.54) − (−6.49) = −2.22 eV when O-rich and −5.18 + (−2.36) − (−3.46) = −4.08 eV when O-poor.

##### Charge 0

VASP printed this energy after each step of the relaxation, in eV, and then these last iterations.

```
   1 F= -.15438855E+04 E0= -.15438799E+04  d E =-.112127E-01  mag=    -0.1221
   1 F= -.15433886E+04 E0= -.15433836E+04  d E =-.154339E+04  mag=    -1.0031
   2 F= -.15451190E+04 E0= -.15451141E+04  d E =-.154512E+04  mag=    -1.0019
   3 F= -.15450769E+04 E0= -.15450766E+04  d E =-.154508E+04  mag=    -0.9991
   4 F= -.15452963E+04 E0= -.15452963E+04  d E =-.154530E+04  mag=    -1.0029
   5 F= -.15452758E+04 E0= -.15452758E+04  d E =-.154528E+04  mag=    -0.9997
   6 F= -.15453711E+04 E0= -.15453711E+04  d E =-.154537E+04  mag=    -0.9991
   7 F= -.15453706E+04 E0= -.15453706E+04  d E =-.154537E+04  mag=    -1.0008
   8 F= -.15453811E+04 E0= -.15453811E+04  d E =-.154538E+04  mag=    -0.9998
   9 F= -.15453801E+04 E0= -.15453801E+04  d E =-.154538E+04  mag=    -0.9990
  10 F= -.15453861E+04 E0= -.15453861E+04  d E =-.154539E+04  mag=    -1.0005
  11 F= -.15453873E+04 E0= -.15453873E+04  d E =-.154539E+04  mag=    -0.9999
  12 F= -.15453893E+04 E0= -.15453893E+04  d E =-.154539E+04  mag=    -1.0002
  13 F= -.15453897E+04 E0= -.15453897E+04  d E =-.154539E+04  mag=    -0.9994
  14 F= -.15453913E+04 E0= -.15453913E+04  d E =-.154539E+04  mag=    -0.9994
  15 F= -.15453915E+04 E0= -.15453915E+04  d E =-.154539E+04  mag=    -1.0001
  16 F= -.15453929E+04 E0= -.15453929E+04  d E =-.154539E+04  mag=    -1.0004
  17 F= -.15453936E+04 E0= -.15453936E+04  d E =-.154539E+04  mag=    -0.9995
  18 F= -.15453949E+04 E0= -.15453949E+04  d E =-.154539E+04  mag=    -1.0002
   1 F= -.15453949E+04 E0= -.15453949E+04  d E =-.113449E-27  mag=    -1.0000

       N       E                     dE             d eps       ncg     rms          rms(c)
...
DAV:   5    -0.154539922336E+04    0.55894E-02   -0.36297E-02  2392   0.508E-01    0.442E-01
DAV:   6    -0.154539710232E+04    0.21210E-02   -0.13229E-02  2464   0.334E-01    0.231E-01
DAV:   7    -0.154539622634E+04    0.87597E-03   -0.57097E-03  2200   0.189E-01    0.138E-01
DAV:   8    -0.154539542473E+04    0.80161E-03   -0.18045E-03  1616   0.144E-01    0.753E-02
DAV:   9    -0.154539505008E+04    0.37465E-03   -0.82937E-04  1232   0.114E-01    0.628E-02
DAV:  10    -0.154539493691E+04    0.11318E-03   -0.10601E-03  1416   0.951E-02
   1 F= -.15453949E+04 E0= -.15453949E+04  d E =-.113449E-27  mag=    -1.0000

  free  energy   TOTEN  =     -1545.39493691 eV
  energy  without entropy=    -1545.39493691  energy(sigma->0) =    -1545.39493691
```

It has 1 electron more than the nominal charges would give. It started from PET-MAD's structure, with the bonds round one or two ions bent to hold the extra charge, slightly shaken. In 20 steps F fell by 1.51 eV, E0 ended at −1545.3949 eV, and the largest force ended at 0.044 eV/Å. The cell's moment is −1.00 μB. The relaxation and the second sampling of k took 63 min of wall time on 16 CPU cores.

Its atoms are O 1 to 72, K 73 to 95, V 96 to 101, Nb 102 to 107, Sb 108 to 113, Ba 114 and Ta 115 to 120. These are the relaxed atoms nearest to the defect, and any others that moved far or hold much spin, with the moments that VASP found in their spheres.

| Atom | From the defect (Å) | Offset x, y, z (Å) | Moved (Å) | Moment (μB) |
|---|---|---|---|---|
| Ba114 (the defect's) | 0.00 | 0.00 0.00 0.00 | 0.01 | 0.00 |
| O33 | 2.76 | 1.43 1.38 −1.91 | 0.07 | 0.00 |
| O70 | 2.78 | 0.00 2.78 0.04 | 0.04 | 0.00 |
| O56 | 2.79 | −1.42 1.38 −1.96 | 0.03 | 0.00 |
| O32 | 2.79 | 1.42 −1.40 −1.95 | 0.03 | 0.00 |
| O34 | 2.80 | 0.00 −2.80 0.02 | 0.02 | 0.00 |
| O59 | 2.80 | −1.39 1.40 1.98 | 0.02 | 0.00 |
| O60 | 2.80 | −1.39 −1.41 1.98 | 0.02 | 0.00 |
| O57 | 2.80 | −1.42 −1.39 −1.98 | 0.02 | 0.00 |
| O58 | 2.80 | −2.80 0.00 −0.02 | 0.02 | 0.00 |
| O35 | 2.81 | 1.41 −1.40 1.98 | 0.01 | 0.00 |
| O36 | 2.81 | 1.41 1.39 1.99 | 0.01 | 0.00 |
| O10 | 2.81 | 2.81 −0.01 0.03 | 0.03 | 0.00 |
| Sb109 | 3.47 | 2.83 −0.01 2.00 | 0.03 | 0.00 |
| V99 | 6.49 | 0.33 2.80 −5.85 | 0.03 | −0.63 |
| V97 | 6.56 | 3.07 0.12 −5.80 | 0.14 | −0.25 |

VASP's levels round the last filled one were these, in eV.

```
 spin component 1
 k-point     1 :       0.2300    0.3530    0.2500
  band No.  band energies     occupation
    410       0.4975      1.00000
    411       0.5469      1.00000
    412       0.5762      1.00000
    413       0.5849      1.00000
    414       0.7387      1.00000
    415       0.7781      1.00000
    416       3.3087      0.00000
    417       3.3749      0.00000
    418       3.4574      0.00000
    419       3.4854      0.00000
    420       3.5749      0.00000
    421       3.5827      0.00000
 spin component 2
 k-point     1 :       0.2300    0.3530    0.2500
  band No.  band energies     occupation
    411       0.5339      1.00000
    412       0.5802      1.00000
    413       0.5881      1.00000
    414       0.7463      1.00000
    415       0.7648      1.00000
    416       2.8639      1.00000
    417       3.3034      0.00000
    418       3.3260      0.00000
    419       3.4086      0.00000
    420       3.4404      0.00000
    421       3.5318      0.00000
    422       3.5584      0.00000
```

The mean potential at the atoms differs from the perfect cell's so that −0.154 eV is added to each, and the perfect cell's highest filled level, 0.637 eV, is taken away. The shares are from VASP's projections on the atoms.

| Spin | Band | Level (eV) | Filling | Atoms spanned | Largest shares |
|---|---|---|---|---|---|
| up | 415 | −0.01 | 1.00 | 14.6 | O18 14%, O16 11%, O19 9% |
| up | 416 | 2.52 | 0.00 | 7.2 | V96 22%, V100 20%, V101 20% |
| down | 416 | 2.07 | 1.00 | 3.7 | V99 48%, V97 18%, Nb107 4% |
| down | 417 | 2.51 | 0.00 | 8.7 | V101 20%, V96 19%, V100 17% |

The extra carrier sits on V99, 6.5 Å away, so this state is a polaron at a distance from the defect, and a nearer ion might bind it more strongly.

E_defect − E_perfect = −1545.3949 − (−1522.7494) = −22.646 eV.

With the second sampling of k the same atoms gave this.

```
   1 F= -.15454369E+04 E0= -.15454369E+04  d E =-.129073E-14  mag=    -1.0016
```

There the difference is −1545.4369 − (−1522.8570) = −22.580 eV. The error bar is √(0.066² + 0.001²), which is rounded to 0.07 eV.

Against the pure elements, with E_F = 0, E_f = −22.646 + (−5.710) − (−26.195) = −2.16 ± 0.07 eV. It becomes −2.16 + (−3.54) − (−6.49) = 0.80 eV when O-rich and −2.16 + (−2.36) − (−3.46) = −1.06 eV when O-poor.

##### Charge −1, with two parallel spins

VASP printed this energy after each step of the relaxation, in eV, and then these last iterations.

```
   1 F= -.15420192E+04 E0= -.15420189E+04  d E =-.620916E-03  mag=     2.0000
   1 F= -.15420323E+04 E0= -.15420322E+04  d E =-.154203E+04  mag=     2.0000
   2 F= -.15421634E+04 E0= -.15421634E+04  d E =-.154216E+04  mag=     2.0000
   3 F= -.15421741E+04 E0= -.15421740E+04  d E =-.154217E+04  mag=     2.0000
   4 F= -.15422013E+04 E0= -.15422013E+04  d E =-.154220E+04  mag=     2.0000
   5 F= -.15408157E+04 E0= -.15408119E+04  d E =-.154082E+04  mag=     2.0000
   6 F= -.15422309E+04 E0= -.15422309E+04  d E =-.154223E+04  mag=     2.0000
   7 F= -.15422388E+04 E0= -.15422388E+04  d E =-.154224E+04  mag=     2.0000
   8 F= -.15422511E+04 E0= -.15422511E+04  d E =-.154225E+04  mag=     2.0000
   9 F= -.15422647E+04 E0= -.15422647E+04  d E =-.154226E+04  mag=     2.0000
  10 F= -.15422698E+04 E0= -.15422698E+04  d E =-.154227E+04  mag=     2.0000
  11 F= -.15422716E+04 E0= -.15422716E+04  d E =-.154227E+04  mag=     2.0000
  12 F= -.15422759E+04 E0= -.15422759E+04  d E =-.154228E+04  mag=     2.0000
  13 F= -.15422799E+04 E0= -.15422799E+04  d E =-.154228E+04  mag=     2.0000
  14 F= -.15422869E+04 E0= -.15422869E+04  d E =-.154229E+04  mag=     2.0000
  15 F= -.15422886E+04 E0= -.15422886E+04  d E =-.154229E+04  mag=     2.0000
  16 F= -.15422947E+04 E0= -.15422947E+04  d E =-.154229E+04  mag=     2.0000
  17 F= -.15422969E+04 E0= -.15422969E+04  d E =-.154230E+04  mag=     2.0000
  18 F= -.15422978E+04 E0= -.15422978E+04  d E =-.154230E+04  mag=     2.0000
   1 F= -.15422985E+04 E0= -.15422985E+04  d E =-.707973E-21  mag=     2.0000

       N       E                     dE             d eps       ncg     rms          rms(c)
...
DAV:   4    -0.154230322793E+04    0.10797E-01   -0.12709E-01  2352   0.804E-01    0.937E-01
DAV:   5    -0.154229985882E+04    0.33691E-02   -0.44520E-02  2312   0.473E-01    0.459E-01
DAV:   6    -0.154229909099E+04    0.76783E-03   -0.11105E-02  2072   0.249E-01    0.305E-01
DAV:   7    -0.154229889242E+04    0.19856E-03   -0.47928E-03  2144   0.175E-01    0.262E-01
DAV:   8    -0.154229855606E+04    0.33636E-03   -0.22814E-03  1896   0.129E-01    0.134E-01
DAV:   9    -0.154229848112E+04    0.74943E-04   -0.10541E-03  1480   0.898E-02
   1 F= -.15422985E+04 E0= -.15422985E+04  d E =-.707973E-21  mag=     2.0000

  free  energy   TOTEN  =     -1542.29848112 eV
  energy  without entropy=    -1542.29848112  energy(sigma->0) =    -1542.29848112
```

It has 2 electrons more than the nominal charges would give. It started from the neutral state's atoms. In 20 steps F fell by 0.28 eV, E0 ended at −1542.2985 eV, and the largest force ended at 0.073 eV/Å. The cell's moment was held at 2.00 μB. The relaxation and the second sampling of k took 91 min of wall time on 16 CPU cores.

Its atoms are O 1 to 72, K 73 to 95, V 96 to 101, Nb 102 to 107, Sb 108 to 113, Ba 114 and Ta 115 to 120. These are the relaxed atoms nearest to the defect, and any others that moved far or hold much spin, with the moments that VASP found in their spheres.

| Atom | From the defect (Å) | Offset x, y, z (Å) | Moved (Å) | Moment (μB) |
|---|---|---|---|---|
| Ba114 (the defect's) | 0.00 | 0.00 0.00 0.00 | 0.01 | 0.00 |
| O33 | 2.76 | 1.42 1.39 −1.91 | 0.07 | 0.00 |
| O32 | 2.78 | 1.42 −1.39 −1.95 | 0.04 | 0.00 |
| O70 | 2.78 | 0.00 2.78 0.04 | 0.04 | 0.00 |
| O56 | 2.78 | −1.42 1.38 −1.96 | 0.04 | 0.00 |
| O34 | 2.79 | 0.00 −2.79 0.04 | 0.03 | 0.00 |
| O58 | 2.79 | −2.79 −0.01 −0.02 | 0.04 | 0.00 |
| O60 | 2.79 | −1.39 −1.41 1.98 | 0.02 | 0.00 |
| O59 | 2.80 | −1.39 1.40 1.98 | 0.02 | 0.00 |
| O57 | 2.80 | −1.42 −1.38 −1.97 | 0.02 | 0.00 |
| O35 | 2.81 | 1.41 −1.40 1.98 | 0.00 | 0.00 |
| O36 | 2.81 | 1.41 1.39 1.99 | 0.02 | 0.00 |
| O10 | 2.81 | 2.81 −0.01 0.03 | 0.04 | 0.00 |
| Sb113 | 3.46 | −2.84 0.00 −1.99 | 0.01 | 0.00 |
| V99 | 6.49 | 0.30 2.81 −5.85 | 0.03 | 0.63 |
| V96 | 6.51 | 0.31 −2.84 −5.85 | 0.05 | 0.48 |
| V97 | 6.56 | 3.05 0.12 −5.80 | 0.14 | 0.24 |
| V100 | 8.43 | −5.40 2.90 −5.79 | 0.11 | 0.39 |

VASP's levels round the last filled one were these, in eV.

```
 spin component 1
 k-point     1 :       0.2300    0.3530    0.2500
  band No.  band energies     occupation
    412       0.5874      1.00000
    413       0.7324      1.00000
    414       0.7364      1.00000
    415       0.7480      1.00000
    416       2.8344      1.00000
    417       2.8655      1.00000
    418       3.2861      0.00000
    419       3.4073      0.00000
    420       3.4599      0.00000
    421       3.4809      0.00000
    422       3.5192      0.00000
    423       3.5400      0.00000
 spin component 2
 k-point     1 :       0.2300    0.3530    0.2500
  band No.  band energies     occupation
    410       0.5157      1.00000
    411       0.5260      1.00000
    412       0.5753      1.00000
    413       0.7329      1.00000
    414       0.7456      1.00000
    415       0.7543      1.00000
    416       3.4392      0.00000
    417       3.4995      0.00000
    418       3.5746      0.00000
    419       3.5865      0.00000
    420       3.6038      0.00000
    421       3.7127      0.00000
```

The mean potential at the atoms differs from the perfect cell's so that −0.185 eV is added to each, and the perfect cell's highest filled level, 0.637 eV, is taken away. The shares are from VASP's projections on the atoms.

| Spin | Band | Level (eV) | Filling | Atoms spanned | Largest shares |
|---|---|---|---|---|---|
| up | 416 | 2.01 | 1.00 | 3.9 | V99 47%, V97 17%, V98 5% |
| up | 417 | 2.04 | 1.00 | 4.9 | V96 35%, V100 27%, V101 5% |
| up | 418 | 2.46 | 0.00 | 12.2 | V98 15%, V101 13%, V100 11% |
| down | 415 | −0.07 | 1.00 | 13.3 | O54 18%, O52 11%, O55 9% |
| down | 416 | 2.62 | 0.00 | 8 | V98 27%, V101 19%, V97 9% |

An extra carrier sits on V96, 6.5 Å away, so this state is a polaron at a distance from the defect, and a nearer ion might bind it more strongly.

VASP's potentials at the atoms were these, in eV.

```
       1 -76.2633       2 -76.2735       3 -76.2901       4 -76.2360       5 -76.7206
       6 -76.0727       7 -76.4948       8 -76.4918       9 -76.4272      10 -76.3285
      11 -76.5061      12 -76.4754      13 -76.3546      14 -76.2527      15 -76.2044
      16 -76.4056      17 -76.7991      18 -76.1116      19 -76.3816      20 -76.4939
      21 -76.4652      22 -76.3828      23 -76.4215      24 -76.4068      25 -76.4120
      26 -76.3263      27 -76.2523      28 -76.3629      29 -76.8473      30 -76.8138
      31 -76.3625      32 -76.3453      33 -76.3171      34 -76.1943      35 -76.3686
      36 -76.3653      37 -76.1977      38 -76.2619      39 -76.2818      40 -76.1125
      41 -76.6670      42 -76.3228      43 -76.4808      44 -76.5214      45 -76.4055
      46 -76.2992      47 -76.4786      48 -76.5033      49 -76.4469      50 -76.2546
      51 -76.2029      52 -76.3645      53 -76.7324      54 -75.9961      55 -76.2769
      56 -76.3592      57 -76.3506      58 -76.3551      59 -76.3577      60 -76.3065
      61 -76.4099      62 -76.3212      63 -76.2543      64 -76.3782      65 -76.8217
      66 -76.6592      67 -76.3611      68 -76.4478      69 -76.4222      70 -76.2098
      71 -76.4790      72 -76.4521      73 -13.1124      74 -12.9382      75 -13.0484
      76 -13.1829      77 -13.1205      78 -12.9270      79 -13.0294      80 -13.2074
      81 -13.1397      82 -12.9166      83 -12.9566      84 -13.1725      85 -13.1282
      86 -12.9149      87 -13.0292      88 -13.1840      89 -13.1299      90 -12.9530
      91 -13.0805      92 -13.1336      93 -12.8812      94 -12.9211      95 -13.1845
      96 -57.1303      97 -57.3937      98 -57.7875      99 -56.8643     100 -57.2148
     101 -57.7402     102 -44.5178     103 -44.7167     104 -44.5719     105 -44.4931
     106 -44.7000     107 -44.5399     108 -96.6347     109 -96.7091     110 -96.7760
     111 -96.6019     112 -96.7048     113 -96.7416     114 -40.6044     115 -47.2632
     116 -47.1991     117 -47.2858     118 -47.2491     119 -47.1762     120 -47.2924
```

The point-charge model gives +0.041 eV for the images. Beyond 4.46 Å the 93 far atoms' potentials differ from the model's by −0.211 V, with a scatter of 0.221 V. So E_corr = 0.041 − (−1)(−0.211) = −0.170 eV.

E_defect − E_perfect = −1542.2985 − (−1522.7494) = −19.549 eV.

With the second sampling of k the same atoms gave this.

```
   1 F= -.15422616E+04 E0= -.15422616E+04  d E =-.263334E-15  mag=     2.0000
```

There the difference is −1542.2616 − (−1522.8570) = −19.405 eV. The error bar is √(0.144² + 0.221² + 0.001²), which is rounded to 0.27 eV.

Against the pure elements, with E_F = 0, E_f = −19.549 + (−0.170) + (−5.710) − (−26.195) + (−1)(−0.052) = 0.82 ± 0.27 eV. It becomes 0.82 + (−3.54) − (−6.49) = 3.78 eV when O-rich and 0.82 + (−2.36) − (−3.46) = 1.92 eV when O-poor.

##### Charge −1, another start

VASP printed this energy after each step of the relaxation, in eV, and then these last iterations.

```
   1 F= -.15417454E+04 E0= -.15417391E+04  d E =-.125910E-01
   1 F= -.15417748E+04 E0= -.15417667E+04  d E =-.154177E+04
   2 F= -.15418813E+04 E0= -.15418740E+04  d E =-.154188E+04
   3 F= -.15418935E+04 E0= -.15418853E+04  d E =-.154189E+04
   4 F= -.15419049E+04 E0= -.15418963E+04  d E =-.154190E+04
   5 F= -.15419084E+04 E0= -.15418997E+04  d E =-.154191E+04
   6 F= -.15419173E+04 E0= -.15419086E+04  d E =-.154192E+04
   7 F= -.15419183E+04 E0= -.15419094E+04  d E =-.154192E+04
   8 F= -.15419194E+04 E0= -.15419107E+04  d E =-.154192E+04
   9 F= -.15419171E+04 E0= -.15419084E+04  d E =-.154192E+04
  10 F= -.15419200E+04 E0= -.15419113E+04  d E =-.154192E+04
  11 F= -.15419191E+04 E0= -.15419103E+04  d E =-.154192E+04
  12 F= -.15419205E+04 E0= -.15419118E+04  d E =-.154192E+04
   1 F= -.15419206E+04 E0= -.15419119E+04  d E =-.174708E-01

       N       E                     dE             d eps       ncg     rms          rms(c)
...
DAV:   7    -0.154192252190E+04    0.60262E-03   -0.25095E-02  1152   0.392E-01    0.103E+00
DAV:   8    -0.154192118422E+04    0.13377E-02   -0.10439E-02  1152   0.243E-01    0.724E-01
DAV:   9    -0.154192081009E+04    0.37414E-03   -0.31536E-03   888   0.142E-01    0.244E-01
DAV:  10    -0.154192127465E+04   -0.46456E-03   -0.18283E-03   816   0.117E-01    0.663E-01
DAV:  11    -0.154192075117E+04    0.52348E-03   -0.66357E-04   544   0.872E-02    0.450E-01
DAV:  12    -0.154192063765E+04    0.11352E-03   -0.20299E-04   488   0.598E-02
   1 F= -.15419206E+04 E0= -.15419119E+04  d E =-.174708E-01

  free  energy   TOTEN  =     -1541.92063765 eV
  energy  without entropy=    -1541.90316685  energy(sigma->0) =    -1541.91190225
```

It started from the neutral state's atoms. In 14 steps F fell by 0.18 eV, E0 ended at −1541.9119 eV, and the largest force ended at 0.033 eV/Å. Its electrons are even in number, and this run had no unpaired spins. The relaxation and the second sampling of k took 44 min of wall time on 16 CPU cores.

Its atoms are O 1 to 72, K 73 to 95, V 96 to 101, Nb 102 to 107, Sb 108 to 113, Ba 114 and Ta 115 to 120. These are the relaxed atoms nearest to the defect, and any others that moved far.

| Atom | From the defect (Å) | Offset x, y, z (Å) | Moved (Å) |
|---|---|---|---|
| Ba114 (the defect's) | 0.00 | 0.00 0.00 0.00 | 0.01 |
| O57 | 2.78 | −1.41 −1.38 −1.95 | 0.04 |
| O33 | 2.78 | 1.42 1.39 −1.94 | 0.05 |
| O32 | 2.78 | 1.42 −1.39 −1.95 | 0.04 |
| O70 | 2.78 | 0.01 2.78 0.04 | 0.04 |
| O56 | 2.79 | −1.41 1.39 −1.96 | 0.03 |
| O34 | 2.79 | 0.01 −2.79 0.04 | 0.03 |
| O60 | 2.79 | −1.39 −1.40 1.98 | 0.02 |
| O58 | 2.80 | −2.80 0.00 −0.02 | 0.03 |
| O59 | 2.80 | −1.39 1.40 1.98 | 0.02 |
| O10 | 2.80 | 2.80 0.00 0.03 | 0.03 |
| O35 | 2.81 | 1.42 −1.39 1.98 | 0.00 |
| O36 | 2.81 | 1.42 1.39 1.99 | 0.02 |
| Sb113 | 3.46 | −2.84 0.01 −1.99 | 0.01 |

VASP's levels round the last filled one were these, in eV.

```
 k-point     1 :       0.2300    0.3530    0.2500
  band No.  band energies     occupation
    411       0.5107      2.00000
    412       0.5781      2.00000
    413       0.7129      2.00000
    414       0.7178      2.00000
    415       0.7402      2.00000
    416       3.2789      1.52571
    417       3.2991      0.47429
    418       3.4123      0.00000
    419       3.5239      0.00000
    420       3.5407      0.00000
    421       3.6751      0.00000
    422       3.6971      0.00000
```

The mean potential at the atoms differs from the perfect cell's so that −0.182 eV is added to each, and the perfect cell's highest filled level, 0.637 eV, is taken away. The shares are from VASP's projections on the atoms.

| Band | Level (eV) | Filling | Atoms spanned | Largest shares |
|---|---|---|---|---|
| 416 | 2.46 | 0.76 | 12.4 | V96 13%, V100 13%, V97 11% |
| 417 | 2.48 | 0.24 | 12.2 | V97 13%, V99 13%, V96 12% |

The orbital that holds the electron, or part of it, spans 12.2 atoms and lies near the conduction band's edge, so the electron has gone to the band. Another start for this charge left no carrier in a band, and that one counts as the defect's own state. Its cell's energy is 0.39 eV lower than this.

##### Its transition levels

Its lowest states cross where E_F = (0.82 − (−5.18))/2 = 3.00 eV, from +1 to −1.

#### The Ti-on-Nb substitute, on site Nb3

##### Charge 0

VASP printed this energy after each step of the relaxation, in eV, and then these last iterations.

```
   1 F= -.15092532E+04 E0= -.15092490E+04  d E =-.844126E-02  mag=     1.0149
   1 F= -.15095343E+04 E0= -.15095289E+04  d E =-.150953E+04  mag=     1.0003
   2 F= -.15097384E+04 E0= -.15097361E+04  d E =-.150974E+04  mag=     1.0001
   3 F= -.15097735E+04 E0= -.15097734E+04  d E =-.150977E+04  mag=     1.0009
   4 F= -.15097940E+04 E0= -.15097940E+04  d E =-.150979E+04  mag=     1.0006
   5 F= -.15098010E+04 E0= -.15098010E+04  d E =-.150980E+04  mag=     0.9992
   6 F= -.15098066E+04 E0= -.15098066E+04  d E =-.150981E+04  mag=     0.9996
   7 F= -.15098087E+04 E0= -.15098087E+04  d E =-.150981E+04  mag=     1.0002
   8 F= -.15098101E+04 E0= -.15098101E+04  d E =-.150981E+04  mag=     1.0000
   9 F= -.15098102E+04 E0= -.15098102E+04  d E =-.150981E+04  mag=     0.9999
  10 F= -.15098106E+04 E0= -.15098106E+04  d E =-.150981E+04  mag=     0.9998
   1 F= -.15098106E+04 E0= -.15098106E+04  d E =-.108628E-05  mag=     1.0000

       N       E                     dE             d eps       ncg     rms          rms(c)
...
DAV:   2    -0.150981889504E+04    0.98262E-02   -0.84753E-02  1932   0.872E-01    0.524E-01
DAV:   3    -0.150981371072E+04    0.51843E-02   -0.12599E-02  1984   0.409E-01    0.311E-01
DAV:   4    -0.150981148948E+04    0.22212E-02   -0.10880E-02  2384   0.327E-01    0.169E-01
DAV:   5    -0.150981103996E+04    0.44953E-03   -0.40785E-03  2216   0.170E-01    0.110E-01
DAV:   6    -0.150981076811E+04    0.27184E-03   -0.97577E-04  1296   0.990E-02    0.779E-02
DAV:   7    -0.150981063987E+04    0.12824E-03   -0.40630E-04   976   0.844E-02
   1 F= -.15098106E+04 E0= -.15098106E+04  d E =-.108628E-05  mag=     1.0000

  free  energy   TOTEN  =     -1509.81063987 eV
  energy  without entropy=    -1509.81063879  energy(sigma->0) =    -1509.81063933
```

It started from PET-MAD's structure, with the bonds round one or two ions bent to hold the extra charge, slightly shaken. In 12 steps F fell by 0.56 eV, E0 ended at −1509.8106 eV, and the largest force ended at 0.027 eV/Å. The cell's moment is 1.00 μB. The relaxation and the second sampling of k took 59 min of wall time on 16 CPU cores.

Its atoms are O 1 to 72, K 73 to 96, Ti 97, V 98 to 103, Nb 104 to 108, Sb 109 to 114 and Ta 115 to 120. These are the relaxed atoms nearest to the defect, and any others that moved far or hold much spin, with the moments that VASP found in their spheres.

| Atom | From the defect (Å) | Offset x, y, z (Å) | Moved (Å) | Moment (μB) |
|---|---|---|---|---|
| Ti97 (the defect's) | 0.00 | 0.00 0.00 0.00 | 0.07 | −0.02 |
| O70 | 1.93 | 0.03 −0.02 1.93 | 0.02 | 0.03 |
| O21 | 1.95 | −1.37 1.38 −0.06 | 0.03 | 0.00 |
| O56 | 1.97 | −1.36 −1.42 −0.07 | 0.03 | 0.06 |
| O68 | 2.00 | 1.45 1.37 −0.05 | 0.02 | 0.07 |
| O33 | 2.04 | 1.46 −1.42 −0.04 | 0.01 | 0.00 |
| O43 | 2.06 | 0.02 −0.01 −2.06 | 0.01 | 0.12 |
| K87 | 3.36 | −2.71 −0.01 −1.98 | 0.03 | 0.00 |
| K88 | 3.37 | −2.77 −0.01 1.92 | 0.02 | 0.00 |
| K80 | 3.37 | 0.02 2.78 1.91 | 0.02 | 0.00 |
| K92 | 3.40 | 0.03 −2.81 1.91 | 0.03 | 0.00 |
| K91 | 3.41 | 0.08 2.77 −1.98 | 0.03 | 0.00 |
| K96 | 3.43 | 2.84 −0.02 1.92 | 0.02 | 0.00 |
| K79 | 3.43 | 0.10 −2.80 −1.98 | 0.03 | 0.00 |
| O41 | 4.31 | 1.41 1.31 −3.86 | 0.01 | 0.11 |

VASP's levels round the last filled one were these, in eV.

```
 spin component 1
 k-point     1 :       0.2300    0.3530    0.2500
  band No.  band energies     occupation
    409       0.3695      1.00000
    410       0.3775      1.00000
    411       0.4320      1.00000
    412       0.4532      1.00000
    413       0.5413      1.00000
    414       0.5620      1.00000
    415       3.1589      0.00000
    416       3.1817      0.00000
    417       3.1980      0.00000
    418       3.2449      0.00000
    419       3.2601      0.00000
    420       3.3727      0.00000
 spin component 2
 k-point     1 :       0.2300    0.3530    0.2500
  band No.  band energies     occupation
    408       0.3629      1.00000
    409       0.4076      1.00000
    410       0.4587      1.00000
    411       0.4727      1.00000
    412       0.5081      1.00000
    413       0.5841      0.99999
    414       0.7057      0.00001
    415       3.1553      0.00000
    416       3.1730      0.00000
    417       3.1919      0.00000
    418       3.2381      0.00000
    419       3.2542      0.00000
```

The mean potential at the atoms differs from the perfect cell's so that +0.022 eV is added to each, and the perfect cell's highest filled level, 0.637 eV, is taken away. The shares are from VASP's projections on the atoms.

| Spin | Band | Level (eV) | Filling | Atoms spanned | Largest shares |
|---|---|---|---|---|---|
| up | 414 | −0.05 | 1.00 | 21.4 | O33 8%, O21 7%, O19 6% |
| up | 415 | 2.54 | 0.00 | 11.3 | V103 19%, V99 14%, V98 11% |
| down | 413 | −0.03 | 1.00 | 20.3 | O33 8%, O43 8%, O21 7% |
| down | 414 | 0.09 | 0.00 | 23.5 | O43 11%, O41 9%, O68 6% |

The orbital that holds the hole, or part of it, spans 23.5 atoms and lies near the valence band's edge, so the hole has gone to the band. From this start the defect doesn't localise that carrier, so this isn't counted as a charge state of its own. The carrier is taken as free, which leaves out any weaker binding.

##### Charge −1

VASP printed this energy after each step of the relaxation, in eV, and then these last iterations.

```
   1 F= -.15087051E+04 E0= -.15087051E+04  d E =-.186982E-11
   1 F= -.15085695E+04 E0= -.15085695E+04  d E =-.150857E+04
   2 F= -.15090609E+04 E0= -.15090609E+04  d E =-.150906E+04
   3 F= -.15090831E+04 E0= -.15090831E+04  d E =-.150908E+04
   4 F= -.15091057E+04 E0= -.15091057E+04  d E =-.150911E+04
   5 F= -.15091084E+04 E0= -.15091084E+04  d E =-.150911E+04
   6 F= -.15091122E+04 E0= -.15091122E+04  d E =-.150911E+04
   7 F= -.15091141E+04 E0= -.15091141E+04  d E =-.150911E+04
   8 F= -.15091150E+04 E0= -.15091150E+04  d E =-.150911E+04
   9 F= -.15091150E+04 E0= -.15091150E+04  d E =-.150912E+04
   1 F= -.15091152E+04 E0= -.15091152E+04  d E =-.354782E-27

       N       E                     dE             d eps       ncg     rms          rms(c)
DAV:   1    -0.150912723405E+04   -0.15091E+04   -0.51870E-01   872   0.172E+00    0.607E-01
DAV:   2    -0.150911978478E+04    0.74493E-02   -0.47648E-02   968   0.637E-01    0.431E-01
DAV:   3    -0.150911659645E+04    0.31883E-02   -0.74565E-03   848   0.301E-01    0.256E-01
DAV:   4    -0.150911523392E+04    0.13625E-02   -0.71275E-03  1080   0.239E-01    0.107E-01
DAV:   5    -0.150911515349E+04    0.80425E-04   -0.17187E-03   896   0.107E-01
   1 F= -.15091152E+04 E0= -.15091152E+04  d E =-.354782E-27

  free  energy   TOTEN  =     -1509.11515349 eV
  energy  without entropy=    -1509.11515349  energy(sigma->0) =    -1509.11515349
```

At this charge every ion could keep its nominal one. It started from the perfect crystal's positions, slightly shaken. In 11 steps F fell by 0.41 eV, E0 ended at −1509.1152 eV, and the largest force ended at 0.038 eV/Å. Its electrons are even in number, and this run had no unpaired spins. The relaxation and the second sampling of k took 29 min of wall time on 16 CPU cores.

Its atoms are O 1 to 72, K 73 to 96, Ti 97, V 98 to 103, Nb 104 to 108, Sb 109 to 114 and Ta 115 to 120. These are the relaxed atoms nearest to the defect, and any others that moved far.

| Atom | From the defect (Å) | Offset x, y, z (Å) | Moved (Å) |
|---|---|---|---|
| Ti97 (the defect's) | 0.00 | 0.00 0.00 0.00 | 0.05 |
| O21 | 1.94 | −1.36 1.39 −0.03 | 0.03 |
| O56 | 1.96 | −1.35 −1.41 −0.03 | 0.03 |
| O70 | 1.97 | 0.04 −0.01 1.97 | 0.01 |
| O68 | 2.02 | 1.46 1.39 −0.02 | 0.01 |
| O43 | 2.04 | 0.02 −0.01 −2.04 | 0.01 |
| O33 | 2.04 | 1.47 −1.41 −0.02 | 0.01 |
| K87 | 3.33 | −2.70 −0.01 −1.96 | 0.03 |
| K88 | 3.38 | −2.76 −0.01 1.94 | 0.03 |
| K80 | 3.39 | 0.03 2.78 1.94 | 0.03 |
| K91 | 3.39 | 0.10 2.77 −1.96 | 0.04 |
| K92 | 3.40 | 0.04 −2.80 1.94 | 0.03 |
| K79 | 3.40 | 0.10 −2.79 −1.95 | 0.04 |
| K96 | 3.45 | 2.84 −0.01 1.95 | 0.03 |

VASP's levels round the last filled one were these, in eV.

```
 k-point     1 :       0.2300    0.3530    0.2500
  band No.  band energies     occupation
    409       0.4165      2.00000
    410       0.4693      2.00000
    411       0.4824      2.00000
    412       0.4997      2.00000
    413       0.6153      2.00000
    414       0.6842      2.00000
    415       3.1785      0.00000
    416       3.2004      0.00000
    417       3.2160      0.00000
    418       3.2449      0.00000
    419       3.2937      0.00000
    420       3.3959      0.00000
```

The mean potential at the atoms differs from the perfect cell's so that −0.005 eV is added to each, and the perfect cell's highest filled level, 0.637 eV, is taken away. The shares are from VASP's projections on the atoms.

| Band | Level (eV) | Filling | Atoms spanned | Largest shares |
|---|---|---|---|---|
| 414 | 0.04 | 1.00 | 29.5 | O43 8%, O41 7%, O40 5% |
| 415 | 2.54 | 0.00 | 8.2 | V98 21%, V102 19%, V103 17% |

VASP's potentials at the atoms were these, in eV.

```
       1 -76.5252       2 -76.5310       3 -76.5141       4 -76.5163       5 -77.0084
       6 -76.8237       7 -76.5590       8 -76.2430       9 -76.1424      10 -76.5424
      11 -76.5224      12 -76.5069      13 -76.4703      14 -76.5087      15 -76.4754
      16 -76.5496      17 -77.0431      18 -76.9875      19 -76.5336      20 -76.4220
      21 -76.1163      22 -76.5540      23 -76.4976      24 -76.4633      25 -76.5390
      26 -76.5798      27 -76.5469      28 -76.4860      29 -77.0010      30 -77.0070
      31 -76.5309      32 -76.4254      33 -76.0394      34 -76.5074      35 -76.5323
      36 -76.4949      37 -76.5227      38 -76.5315      39 -76.5298      40 -76.1587
      41 -76.8274      42 -77.0094      43 -76.2852      44 -76.4431      45 -76.4839
      46 -76.5491      47 -76.5325      48 -76.5242      49 -76.4815      50 -76.5197
      51 -76.5009      52 -76.5507      53 -77.0121      54 -77.0444      55 -76.5417
      56 -76.1441      57 -76.4699      58 -76.5684      59 -76.4881      60 -76.4754
      61 -76.3179      62 -76.5705      63 -76.5701      64 -76.4967      65 -77.0257
      66 -77.0120      67 -76.5378      68 -76.1153      69 -76.4507      70 -76.2323
      71 -76.5117      72 -76.5192      73 -13.2861      74 -13.1706      75 -13.1059
      76 -13.2469      77 -13.3024      78 -13.1370      79 -13.0575      80 -13.2070
      81 -13.3056      82 -13.1874      83 -13.0895      84 -13.2514      85 -13.2828
      86 -13.1501      87 -13.0453      88 -13.1980      89 -13.2851      90 -13.1353
      91 -13.0580      92 -13.2095      93 -13.2939      94 -13.1433      95 -13.0354
      96 -13.2035      97 -60.9025      98 -57.9717      99 -57.9516     100 -57.9325
     101 -57.8065     102 -57.9543     103 -57.9524     104 -44.8596     105 -44.8628
     106 -44.8030     107 -44.8703     108 -44.8752     109 -96.9325     110 -96.8883
     111 -96.7888     112 -96.8518     113 -96.8974     114 -96.8558     115 -47.3882
     116 -47.4558     117 -47.4975     118 -47.4029     119 -47.4711     120 -47.4386
```

The point-charge model gives +0.041 eV for the images. Beyond 4.46 Å the 82 far atoms' potentials differ from the model's by +0.014 V, with a scatter of 0.069 V. So E_corr = 0.041 − (−1)(0.014) = +0.055 eV.

E_defect − E_perfect = −1509.1152 − (−1522.7494) = 13.634 eV.

With the second sampling of k the same atoms gave this.

```
   1 F= -.15092093E+04 E0= -.15092093E+04  d E =-.355653E-17
```

There the difference is −1509.2093 − (−1522.8570) = 13.648 eV. The error bar is √(0.013² + 0.069² + 0.000²), which is rounded to 0.07 eV.

Against the pure elements, with E_F = 0, E_f = 13.634 + (0.055) + (−24.536) − (−12.714) + (−1)(−0.052) = 1.92 ± 0.07 eV. It becomes 1.92 + (−10.13) − (−10.22) = 2.01 eV when O-rich and 1.92 + (−4.88) − (−5.93) = 2.98 eV when O-poor.

##### Its transition levels

Only charge −1 counts as a state of its own, so no level is found.

#### The Ti-on-Ta substitute, on site Ta1

##### Charge 0

VASP printed this energy after each step of the relaxation, in eV, and then these last iterations.

```
   1 F= -.14842084E+04 E0= -.14842084E+04  d E =-.172705E-03  mag=     1.0012
   1 F= -.14843601E+04 E0= -.14843601E+04  d E =-.148436E+04  mag=     1.0009
   2 F= -.14846939E+04 E0= -.14846939E+04  d E =-.148469E+04  mag=     1.0001
   3 F= -.14847085E+04 E0= -.14847085E+04  d E =-.148471E+04  mag=     0.9999
   4 F= -.14847248E+04 E0= -.14847248E+04  d E =-.148472E+04  mag=     1.0001
   5 F= -.14847260E+04 E0= -.14847260E+04  d E =-.148473E+04  mag=     0.9999
   6 F= -.14847274E+04 E0= -.14847274E+04  d E =-.148473E+04  mag=     1.0000
   1 F= -.14847276E+04 E0= -.14847276E+04  d E =-.185101E-05  mag=     1.0000

       N       E                     dE             d eps       ncg     rms          rms(c)
...
DAV:   3    -0.148473632264E+04    0.10751E-01   -0.42165E-02  2040   0.685E-01    0.509E-01
DAV:   4    -0.148473052627E+04    0.57964E-02   -0.28007E-02  2280   0.473E-01    0.317E-01
DAV:   5    -0.148472859220E+04    0.19341E-02   -0.11924E-02  2488   0.313E-01    0.188E-01
DAV:   6    -0.148472806819E+04    0.52401E-03   -0.41328E-03  2344   0.172E-01    0.147E-01
DAV:   7    -0.148472779602E+04    0.27217E-03   -0.12411E-03  1440   0.111E-01    0.804E-02
DAV:   8    -0.148472761685E+04    0.17918E-03   -0.55434E-04  1056   0.100E-01
   1 F= -.14847276E+04 E0= -.14847276E+04  d E =-.185101E-05  mag=     1.0000

  free  energy   TOTEN  =     -1484.72761685 eV
  energy  without entropy=    -1484.72761500  energy(sigma->0) =    -1484.72761592
```

It started from PET-MAD's structure, with the bonds round one or two ions bent to hold the extra charge, slightly shaken. In 8 steps F fell by 0.52 eV, E0 ended at −1484.7276 eV, and the largest force ended at 0.032 eV/Å. The cell's moment is 1.00 μB. The relaxation and the second sampling of k took 40 min of wall time on 16 CPU cores.

Its atoms are O 1 to 72, K 73 to 96, Ti 97, V 98 to 103, Nb 104 to 109, Sb 110 to 115 and Ta 116 to 120. These are the relaxed atoms nearest to the defect, and any others that moved far or hold much spin, with the moments that VASP found in their spheres.

| Atom | From the defect (Å) | Offset x, y, z (Å) | Moved (Å) | Moment (μB) |
|---|---|---|---|---|
| Ti97 (the defect's) | 0.00 | 0.00 0.00 0.00 | 0.10 | −0.02 |
| O45 | 1.90 | 1.32 −1.37 −0.06 | 0.01 | 0.00 |
| O46 | 1.91 | −0.10 0.02 1.91 | 0.01 | 0.03 |
| O8 | 1.93 | 1.31 1.42 −0.07 | 0.02 | 0.05 |
| O68 | 2.04 | −1.50 −1.38 −0.07 | 0.01 | 0.04 |
| O55 | 2.05 | −0.12 0.03 −2.05 | 0.02 | 0.09 |
| O69 | 2.09 | −1.51 1.44 −0.07 | 0.02 | 0.00 |
| K88 | 3.33 | 2.74 0.02 1.91 | 0.02 | 0.00 |
| K96 | 3.37 | −0.08 −2.77 1.91 | 0.02 | 0.00 |
| K84 | 3.40 | −0.09 2.81 1.90 | 0.03 | 0.00 |
| K95 | 3.41 | −0.04 −2.76 −2.00 | 0.03 | 0.00 |
| K87 | 3.43 | 2.79 0.02 −1.99 | 0.03 | 0.00 |
| K83 | 3.44 | −0.05 2.81 −2.00 | 0.03 | 0.00 |
| K91 | 3.46 | −2.82 0.03 −2.00 | 0.03 | 0.00 |

VASP's levels round the last filled one were these, in eV.

```
 spin component 1
 k-point     1 :       0.2300    0.3530    0.2500
  band No.  band energies     occupation
    409       0.3535      1.00000
    410       0.3688      1.00000
    411       0.4031      1.00000
    412       0.4463      1.00000
    413       0.5330      1.00000
    414       0.5411      1.00000
    415       3.1768      0.00000
    416       3.1843      0.00000
    417       3.1999      0.00000
    418       3.2570      0.00000
    419       3.2877      0.00000
    420       3.3800      0.00000
 spin component 2
 k-point     1 :       0.2300    0.3530    0.2500
  band No.  band energies     occupation
    408       0.3483      1.00000
    409       0.3769      1.00000
    410       0.4379      1.00000
    411       0.4635      1.00000
    412       0.4988      1.00000
    413       0.5605      0.99999
    414       0.6786      0.00001
    415       3.1728      0.00000
    416       3.1767      0.00000
    417       3.1928      0.00000
    418       3.2568      0.00000
    419       3.2785      0.00000
```

The mean potential at the atoms differs from the perfect cell's so that +0.025 eV is added to each, and the perfect cell's highest filled level, 0.637 eV, is taken away. The shares are from VASP's projections on the atoms.

| Spin | Band | Level (eV) | Filling | Atoms spanned | Largest shares |
|---|---|---|---|---|---|
| up | 414 | −0.07 | 1.00 | 22.5 | O57 7%, O45 7%, O67 6% |
| up | 415 | 2.57 | 0.00 | 13.1 | V101 15%, V100 13%, V99 12% |
| down | 413 | −0.05 | 1.00 | 22.1 | O55 7%, O45 7%, O67 6% |
| down | 414 | 0.07 | 0.00 | 32.5 | O55 7%, O53 6%, O8 5% |

The orbital that holds the hole, or part of it, spans 32.5 atoms and lies near the valence band's edge, so the hole has gone to the band. From this start the defect doesn't localise that carrier, so this isn't counted as a charge state of its own. The carrier is taken as free, which leaves out any weaker binding.

##### Charge −1

VASP printed this energy after each step of the relaxation, in eV, and then these last iterations.

```
   1 F= -.14836099E+04 E0= -.14836099E+04  d E =-.357209E-26
   1 F= -.14834793E+04 E0= -.14834793E+04  d E =-.148348E+04
   2 F= -.14839106E+04 E0= -.14839106E+04  d E =-.148391E+04
   3 F= -.14840067E+04 E0= -.14840067E+04  d E =-.148401E+04
   4 F= -.14840332E+04 E0= -.14840332E+04  d E =-.148403E+04
   5 F= -.14840485E+04 E0= -.14840485E+04  d E =-.148405E+04
   6 F= -.14840575E+04 E0= -.14840575E+04  d E =-.148406E+04
   7 F= -.14840599E+04 E0= -.14840599E+04  d E =-.148406E+04
   8 F= -.14840603E+04 E0= -.14840603E+04  d E =-.148406E+04
   9 F= -.14840603E+04 E0= -.14840603E+04  d E =-.148406E+04
   1 F= -.14840605E+04 E0= -.14840605E+04  d E =-.966100E-45

       N       E                     dE             d eps       ncg     rms          rms(c)
...
DAV:   3    -0.148406766609E+04    0.94162E-02   -0.16050E-02  1152   0.568E-01    0.376E-01
DAV:   4    -0.148406083410E+04    0.68320E-02   -0.29543E-02  1240   0.658E-01    0.185E-01
DAV:   5    -0.148406133010E+04   -0.49600E-03   -0.20939E-02  1136   0.364E-01    0.216E-01
DAV:   6    -0.148406099265E+04    0.33745E-03   -0.32313E-03   928   0.141E-01    0.182E-01
DAV:   7    -0.148406056990E+04    0.42275E-03   -0.14734E-03   776   0.892E-02    0.861E-02
DAV:   8    -0.148406046425E+04    0.10565E-03   -0.12853E-03   736   0.822E-02
   1 F= -.14840605E+04 E0= -.14840605E+04  d E =-.966100E-45

  free  energy   TOTEN  =     -1484.06046425 eV
  energy  without entropy=    -1484.06046425  energy(sigma->0) =    -1484.06046425
```

At this charge every ion could keep its nominal one. It started from the perfect crystal's positions, slightly shaken. In 11 steps F fell by 0.45 eV, E0 ended at −1484.0605 eV, and the largest force ended at 0.019 eV/Å. Its electrons are even in number, and this run had no unpaired spins. The relaxation and the second sampling of k took 23 min of wall time on 16 CPU cores.

Its atoms are O 1 to 72, K 73 to 96, Ti 97, V 98 to 103, Nb 104 to 109, Sb 110 to 115 and Ta 116 to 120. These are the relaxed atoms nearest to the defect, and any others that moved far.

| Atom | From the defect (Å) | Offset x, y, z (Å) | Moved (Å) |
|---|---|---|---|
| Ti97 (the defect's) | 0.00 | 0.00 0.00 0.00 | 0.11 |
| O45 | 1.90 | 1.31 −1.38 −0.07 | 0.01 |
| O46 | 1.91 | −0.11 0.01 1.91 | 0.01 |
| O8 | 1.92 | 1.31 1.41 −0.06 | 0.02 |
| O68 | 2.06 | −1.51 −1.40 −0.07 | 0.01 |
| O55 | 2.06 | −0.13 0.01 −2.06 | 0.02 |
| O69 | 2.08 | −1.52 1.42 −0.07 | 0.02 |
| K88 | 3.33 | 2.73 0.01 1.90 | 0.02 |
| K96 | 3.37 | −0.09 −2.78 1.90 | 0.02 |
| K84 | 3.38 | −0.10 2.80 1.90 | 0.03 |
| K95 | 3.42 | −0.05 −2.77 −2.00 | 0.04 |
| K87 | 3.43 | 2.79 0.01 −2.00 | 0.03 |
| K83 | 3.44 | −0.05 2.79 −2.00 | 0.04 |
| K91 | 3.46 | −2.82 0.01 −2.01 | 0.04 |

VASP's levels round the last filled one were these, in eV.

```
 k-point     1 :       0.2300    0.3530    0.2500
  band No.  band energies     occupation
    409       0.3826      2.00000
    410       0.4408      2.00000
    411       0.4771      2.00000
    412       0.4846      2.00000
    413       0.5730      2.00000
    414       0.6577      2.00000
    415       3.1823      0.00000
    416       3.2091      0.00000
    417       3.2167      0.00000
    418       3.2864      0.00000
    419       3.3251      0.00000
    420       3.3957      0.00000
```

The mean potential at the atoms differs from the perfect cell's so that −0.002 eV is added to each, and the perfect cell's highest filled level, 0.637 eV, is taken away. The shares are from VASP's projections on the atoms.

| Band | Level (eV) | Filling | Atoms spanned | Largest shares |
|---|---|---|---|---|
| 414 | 0.02 | 1.00 | 38.5 | O55 5%, O53 5%, O43 4% |
| 415 | 2.54 | 0.00 | 7.4 | V99 24%, V101 20%, V100 17% |

VASP's potentials at the atoms were these, in eV.

```
       1 -76.5446       2 -76.5314       3 -76.5241       4 -76.4741       5 -76.9934
       6 -76.9928       7 -76.5248       8 -76.2990       9 -76.5107      10 -76.5808
      11 -76.5133      12 -76.5151      13 -76.4785      14 -76.4814      15 -76.4937
      16 -76.5657      17 -77.0426      18 -77.0335      19 -76.5570      20 -76.4119
      21 -76.4410      22 -76.5644      23 -76.4947      24 -76.4808      25 -76.5164
      26 -76.5534      27 -76.5665      28 -76.4914      29 -77.0005      30 -77.0332
      31 -76.5421      32 -76.4124      33 -76.4290      34 -76.4792      35 -76.5311
      36 -76.5151      37 -76.2964      38 -76.4942      39 -76.4798      40 -76.4773
      41 -76.9864      42 -76.9835      43 -76.5265      44 -76.4763      45 -76.2882
      46 -76.3627      47 -76.5270      48 -76.5003      49 -76.4502      50 -76.5154
      51 -76.4515      52 -76.4020      53 -76.8607      54 -76.8524      55 -76.4002
      56 -76.1665      57 -76.1067      58 -76.5359      59 -76.4869      60 -76.4552
      61 -76.5160      62 -76.5766      63 -76.5304      64 -76.4682      65 -77.0075
      66 -76.9647      67 -76.5195      68 -76.3004      69 -76.2540      70 -76.4823
      71 -76.5166      72 -76.5007      73 -13.2955      74 -13.1690      75 -13.0992
      76 -13.2546      77 -13.2803      78 -13.1586      79 -13.1046      80 -13.2384
      81 -13.3022      82 -13.1656      83 -13.0715      84 -13.2401      85 -13.2766
      86 -13.1255      87 -13.0521      88 -13.2139      89 -13.2748      90 -13.1565
      91 -13.0884      92 -13.2404      93 -13.2818      94 -13.1611      95 -13.0596
      96 -13.2322      97 -60.8964      98 -57.9462      99 -57.9613     100 -57.9582
     101 -57.9551     102 -57.7780     103 -57.9308     104 -44.8853     105 -44.8725
     106 -44.6658     107 -44.7722     108 -44.8463     109 -44.6793     110 -96.9077
     111 -96.9041     112 -96.8474     113 -96.9187     114 -96.8380     115 -96.7533
     116 -47.4755     117 -47.4655     118 -47.4724     119 -47.4497     120 -47.4796
```

The point-charge model gives +0.041 eV for the images. Beyond 4.46 Å the 83 far atoms' potentials differ from the model's by +0.009 V, with a scatter of 0.061 V. So E_corr = 0.041 − (−1)(0.009) = +0.050 eV.

E_defect − E_perfect = −1484.0605 − (−1522.7494) = 38.689 eV.

With the second sampling of k the same atoms gave this.

```
   1 F= -.14841560E+04 E0= -.14841560E+04  d E =-.599166E-13
```

There the difference is −1484.1560 − (−1522.8570) = 38.701 eV. The error bar is √(0.012² + 0.061² + 0.000²), which is rounded to 0.06 eV.

Against the pure elements, with E_F = 0, E_f = 38.689 + (0.050) + (−48.415) − (−12.714) + (−1)(−0.052) = 3.09 ± 0.06 eV. It becomes 3.09 + (−11.41) − (−10.22) = 1.90 eV when O-rich and 3.09 + (−6.16) − (−5.93) = 2.87 eV when O-poor.

##### Its transition levels

Only charge −1 counts as a state of its own, so no level is found.

#### The H interstitial, from void 1

##### Charge +1

VASP printed this energy after each step of the relaxation, in eV, and then these last iterations.

```
   1 F= -.15282411E+04 E0= -.15282411E+04  d E =-.163263E-45
   1 F= -.15282437E+04 E0= -.15282437E+04  d E =-.152824E+04
   2 F= -.15283576E+04 E0= -.15283576E+04  d E =-.152836E+04
   3 F= -.15283587E+04 E0= -.15283587E+04  d E =-.152836E+04
   4 F= -.15283688E+04 E0= -.15283688E+04  d E =-.152837E+04
   5 F= -.15283694E+04 E0= -.15283694E+04  d E =-.152837E+04
   6 F= -.15283709E+04 E0= -.15283709E+04  d E =-.152837E+04
   7 F= -.15283709E+04 E0= -.15283709E+04  d E =-.152837E+04
   8 F= -.15283714E+04 E0= -.15283714E+04  d E =-.152837E+04
   1 F= -.15283715E+04 E0= -.15283715E+04  d E =-.200207E-14

       N       E                     dE             d eps       ncg     rms          rms(c)
...
DAV:   2    -0.152839559145E+04    0.19085E-01   -0.21519E-01   996   0.126E+00    0.828E-01
DAV:   3    -0.152838075979E+04    0.14832E-01   -0.23366E-02   984   0.616E-01    0.504E-01
DAV:   4    -0.152837323570E+04    0.75241E-02   -0.32289E-02  1240   0.569E-01    0.248E-01
DAV:   5    -0.152837216733E+04    0.10684E-02   -0.14502E-02  1104   0.298E-01    0.181E-01
DAV:   6    -0.152837169583E+04    0.47150E-03   -0.26866E-03   904   0.144E-01    0.132E-01
DAV:   7    -0.152837146062E+04    0.23520E-03   -0.10826E-03   688   0.108E-01
   1 F= -.15283715E+04 E0= -.15283715E+04  d E =-.200207E-14

  free  energy   TOTEN  =     -1528.37146062 eV
  energy  without entropy=    -1528.37146062  energy(sigma->0) =    -1528.37146062
```

At this charge every ion could keep its nominal one. It started from PET-MAD's structure, slightly shaken. In 10 steps F fell by 0.13 eV, E0 ended at −1528.3715 eV, and the largest force ended at 0.041 eV/Å. Its electrons are even in number, and this run had no unpaired spins. The relaxation and the second sampling of k took 23 min of wall time on 16 CPU cores.

Its atoms are H 1, O 2 to 73, K 74 to 97, V 98 to 103, Nb 104 to 109, Sb 110 to 115 and Ta 116 to 121. These are the relaxed atoms nearest to the defect, and any others that moved far.

| Atom | From the defect (Å) | Offset x, y, z (Å) | Moved (Å) |
|---|---|---|---|
| H1 (the defect's) | 0.00 | 0.00 0.00 0.00 |  |
| O60 | 0.97 | 0.03 0.03 0.97 | 0.10 |
| O59 | 2.12 | −1.36 −1.35 −0.91 | 0.06 |
| O71 | 2.17 | 1.40 1.40 −0.87 | 0.04 |
| K93 | 2.30 | 1.50 −1.46 −0.97 | 0.12 |
| K89 | 2.31 | −1.46 1.51 −0.95 | 0.12 |
| Nb108 | 2.40 | −1.51 −1.50 1.11 | 0.17 |
| Ta121 | 2.43 | 1.54 1.53 1.09 | 0.14 |
| O57 | 2.88 | 0.00 0.01 −2.88 | 0.03 |
| O61 | 3.00 | −0.01 −2.81 1.07 | 0.03 |
| O49 | 3.02 | −2.83 0.02 1.06 | 0.02 |
| O25 | 3.03 | 0.05 2.84 1.08 | 0.03 |
| O37 | 3.04 | 2.85 0.03 1.08 | 0.02 |
| Sb115 | 3.49 | −1.40 −1.38 −2.89 | 0.02 |

VASP's levels round the last filled one were these, in eV.

```
 k-point     1 :       0.2300    0.3530    0.2500
  band No.  band energies     occupation
    409       0.3435      2.00000
    410       0.3738      2.00000
    411       0.4681      2.00000
    412       0.5365      2.00000
    413       0.5438      2.00000
    414       0.6358      2.00000
    415       3.2123      0.00000
    416       3.2370      0.00000
    417       3.2485      0.00000
    418       3.2775      0.00000
    419       3.3196      0.00000
    420       3.4603      0.00000
```

The mean potential at the atoms differs from the perfect cell's so that 0.000 eV is added to each, and the perfect cell's highest filled level, 0.637 eV, is taken away. The shares are from VASP's projections on the atoms.

| Band | Level (eV) | Filling | Atoms spanned | Largest shares |
|---|---|---|---|---|
| 414 | 0.00 | 1.00 | 35.8 | O8 5%, O30 5%, O32 5% |
| 415 | 2.58 | 0.00 | 11.1 | V103 21%, V102 12%, V98 10% |

VASP's potentials at the atoms were these, in eV.

```
       1 -40.9116       2 -76.4761       3 -76.4603       4 -76.4205       5 -76.4609
       6 -76.9128       7 -76.9418       8 -76.4709       9 -76.4749      10 -76.4733
      11 -76.4728      12 -77.2480      13 -76.4945      14 -76.4135      15 -76.4359
      16 -76.3842      17 -76.5096      18 -76.9608      19 -76.9574      20 -76.4722
      21 -76.4501      22 -76.4149      23 -76.4424      24 -76.5491      25 -76.4237
      26 -76.4391      27 -76.4757      28 -76.4738      29 -76.4249      30 -76.9261
      31 -76.9184      32 -76.4388      33 -76.4049      34 -76.3869      35 -76.3622
      36 -76.6296      37 -76.4936      38 -76.4729      39 -76.4168      40 -76.4151
      41 -76.4930      42 -76.9572      43 -76.9259      44 -76.5075      45 -76.4926
      46 -76.4541      47 -76.4673      48 -76.6009      49 -76.4922      50 -76.6596
      51 -76.4016      52 -76.3862      53 -76.5079      54 -76.9724      55 -76.9556
      56 -76.4691      57 -76.4841      58 -76.4196      59 -76.5011      60 -77.8351
      61 -76.4505      62 -76.6654      63 -76.5014      64 -76.4661      65 -76.5239
      66 -76.9656      67 -76.9635      68 -76.5145      69 -76.4395      70 -76.4132
      71 -76.4246      72 -77.1359      73 -76.4850      74 -13.2139      75 -12.9874
      76 -12.9806      77 -13.1836      78 -13.1514      79 -12.9809      80 -13.0112
      81 -13.1743      82 -13.2069      83 -12.9934      84 -12.9592      85 -13.1627
      86 -13.1918      87 -12.9957      88 -12.9933      89 -13.3395      90 -13.2602
      91 -12.9729      92 -12.9965      93 -13.3432      94 -13.2177      95 -13.0176
      96 -12.9862      97 -13.2411      98 -57.8768      99 -57.8805     100 -57.8558
     101 -57.9184     102 -57.8845     103 -57.9141     104 -44.8058     105 -44.8386
     106 -44.7528     107 -44.7985     108 -44.9058     109 -44.7740     110 -96.8161
     111 -96.9101     112 -96.8041     113 -96.8567     114 -96.8927     115 -96.8273
     116 -47.4453     117 -47.3845     118 -47.4437     119 -47.4433     120 -47.4033
     121 -47.5495
```

The point-charge model gives +0.041 eV for the images. Beyond 4.46 Å the 94 far atoms' potentials differ from the model's by −0.027 V, with a scatter of 0.036 V. So E_corr = 0.041 − (+1)(−0.027) = +0.068 eV.

E_defect − E_perfect = −1528.3715 − (−1522.7494) = −5.622 eV.

With the second sampling of k the same atoms gave this.

```
   1 F= -.15284796E+04 E0= -.15284796E+04  d E =-.427264E-14
```

There the difference is −1528.4796 − (−1522.8570) = −5.623 eV. The error bar is √(0.001² + 0.036² + 0.001²), which is rounded to 0.04 eV.

Against the pure elements, with E_F = 0, E_f = −5.622 + (0.068) − (−3.410) + (+1)(−0.052) = −2.20 ± 0.04 eV. It becomes −2.20 − (−1.63) = −0.56 eV when O-rich and −2.20 − (−0.56) = −1.64 eV when O-poor.

##### Charge 0

VASP printed this energy after each step of the relaxation, in eV, and then these last iterations.

```
   1 F= -.15246487E+04 E0= -.15246431E+04  d E =-.111301E-01  mag=    -1.0028
   1 F= -.15249032E+04 E0= -.15248983E+04  d E =-.152490E+04  mag=    -1.0022
   2 F= -.15252099E+04 E0= -.15252058E+04  d E =-.152521E+04  mag=    -0.9990
   3 F= -.15252458E+04 E0= -.15252447E+04  d E =-.152525E+04  mag=    -0.9998
   4 F= -.15253150E+04 E0= -.15253150E+04  d E =-.152531E+04  mag=    -0.9977
   5 F= -.15253301E+04 E0= -.15253301E+04  d E =-.152533E+04  mag=    -0.9998
   6 F= -.15253429E+04 E0= -.15253429E+04  d E =-.152534E+04  mag=    -0.9995
   7 F= -.15253470E+04 E0= -.15253470E+04  d E =-.152535E+04  mag=    -0.9997
   8 F= -.15253508E+04 E0= -.15253508E+04  d E =-.152535E+04  mag=    -1.0003
   9 F= -.15253539E+04 E0= -.15253539E+04  d E =-.152535E+04  mag=    -0.9999
  10 F= -.15253560E+04 E0= -.15253560E+04  d E =-.152536E+04  mag=    -0.9999
  11 F= -.15253574E+04 E0= -.15253574E+04  d E =-.152536E+04  mag=    -1.0003
  12 F= -.15253584E+04 E0= -.15253584E+04  d E =-.152536E+04  mag=    -1.0000
  13 F= -.15253593E+04 E0= -.15253593E+04  d E =-.152536E+04  mag=    -1.0001
  14 F= -.15253602E+04 E0= -.15253602E+04  d E =-.152536E+04  mag=    -0.9999
   1 F= -.15253606E+04 E0= -.15253606E+04  d E =-.118063E-54  mag=    -1.0000

       N       E                     dE             d eps       ncg     rms          rms(c)
...
DAV:   6    -0.152536514407E+04    0.47202E-02   -0.22015E-02  2432   0.463E-01    0.278E-01
DAV:   7    -0.152536331216E+04    0.18319E-02   -0.74298E-03  2320   0.276E-01    0.201E-01
DAV:   8    -0.152536199544E+04    0.13167E-02   -0.30444E-03  2064   0.208E-01    0.108E-01
DAV:   9    -0.152536077327E+04    0.12222E-02   -0.17303E-03  1568   0.219E-01    0.810E-02
DAV:  10    -0.152536055793E+04    0.21533E-03   -0.33967E-03  2096   0.172E-01    0.898E-02
DAV:  11    -0.152536058994E+04   -0.32004E-04   -0.12104E-03  1368   0.905E-02
   1 F= -.15253606E+04 E0= -.15253606E+04  d E =-.118063E-54  mag=    -1.0000

  free  energy   TOTEN  =     -1525.36058994 eV
  energy  without entropy=    -1525.36058994  energy(sigma->0) =    -1525.36058994
```

It has 1 electron more than the nominal charges would give. It started from PET-MAD's structure, with the bonds round one or two ions bent to hold the extra charge, slightly shaken. In 16 steps F fell by 0.71 eV, E0 ended at −1525.3606 eV, and the largest force ended at 0.040 eV/Å. The cell's moment is −1.00 μB. The relaxation and the second sampling of k took 74 min of wall time on 16 CPU cores.

Its atoms are H 1, O 2 to 73, K 74 to 97, V 98 to 103, Nb 104 to 109, Sb 110 to 115 and Ta 116 to 121. These are the relaxed atoms nearest to the defect, and any others that moved far or hold much spin, with the moments that VASP found in their spheres.

| Atom | From the defect (Å) | Offset x, y, z (Å) | Moved (Å) | Moment (μB) |
|---|---|---|---|---|
| H1 (the defect's) | 0.00 | 0.00 0.00 0.00 |  | 0.00 |
| O60 | 0.97 | 0.03 0.03 0.97 | 0.10 | 0.00 |
| O59 | 2.11 | −1.35 −1.34 −0.91 | 0.07 | 0.00 |
| O71 | 2.16 | 1.40 1.41 −0.85 | 0.06 | 0.00 |
| K93 | 2.31 | 1.50 −1.46 −0.97 | 0.12 | 0.00 |
| K89 | 2.31 | −1.45 1.51 −0.96 | 0.11 | 0.00 |
| Nb108 | 2.40 | −1.51 −1.50 1.11 | 0.17 | 0.00 |
| Ta121 | 2.42 | 1.54 1.53 1.07 | 0.14 | 0.00 |
| O57 | 2.87 | 0.00 0.01 −2.87 | 0.04 | 0.00 |
| O61 | 3.00 | −0.01 −2.81 1.07 | 0.03 | 0.00 |
| O49 | 3.02 | −2.83 0.02 1.06 | 0.02 | 0.00 |
| O25 | 3.03 | 0.06 2.84 1.07 | 0.04 | 0.00 |
| O37 | 3.05 | 2.85 0.03 1.08 | 0.02 | 0.00 |
| Sb115 | 3.49 | −1.40 −1.37 −2.89 | 0.03 | 0.00 |
| V101 | 7.13 | 1.75 1.43 −6.76 | 0.02 | −0.68 |
| V99 | 8.16 | 4.49 −1.23 −6.70 | 0.16 | −0.21 |

VASP's levels round the last filled one were these, in eV.

```
 spin component 1
 k-point     1 :       0.2300    0.3530    0.2500
  band No.  band energies     occupation
    409       0.4038      1.00000
    410       0.4642      1.00000
    411       0.4765      1.00000
    412       0.5023      1.00000
    413       0.6226      1.00000
    414       0.7056      1.00000
    415       3.1895      0.00000
    416       3.2719      0.00000
    417       3.3448      0.00000
    418       3.3760      0.00000
    419       3.4655      0.00000
    420       3.4813      0.00000
 spin component 2
 k-point     1 :       0.2300    0.3530    0.2500
  band No.  band energies     occupation
    410       0.4604      1.00000
    411       0.4767      1.00000
    412       0.5031      1.00000
    413       0.6298      1.00000
    414       0.6936      1.00000
    415       2.7381      1.00000
    416       3.1807      0.00000
    417       3.2239      0.00000
    418       3.3030      0.00000
    419       3.3314      0.00000
    420       3.4386      0.00000
    421       3.4651      0.00000
```

The mean potential at the atoms differs from the perfect cell's so that −0.032 eV is added to each, and the perfect cell's highest filled level, 0.637 eV, is taken away. The shares are from VASP's projections on the atoms.

| Spin | Band | Level (eV) | Filling | Atoms spanned | Largest shares |
|---|---|---|---|---|---|
| up | 414 | 0.04 | 1.00 | 14.6 | O7 11%, O19 11%, O20 11% |
| up | 415 | 2.52 | 0.00 | 7 | V103 24%, V102 23%, V98 15% |
| down | 415 | 2.07 | 1.00 | 3.4 | V101 51%, V99 15%, O7 5% |
| down | 416 | 2.51 | 0.00 | 8.1 | V103 26%, V102 18%, V98 12% |

The extra carrier sits on V101, 7.1 Å away, so this state is a polaron at a distance from the defect, and a nearer ion might bind it more strongly.

E_defect − E_perfect = −1525.3606 − (−1522.7494) = −2.611 eV.

With the second sampling of k the same atoms gave this.

```
   1 F= -.15254117E+04 E0= -.15254117E+04  d E =-.125532E-41  mag=    -1.0010
```

There the difference is −1525.4117 − (−1522.8570) = −2.555 eV. The error bar is √(0.057² + 0.001²), which is rounded to 0.06 eV.

Against the pure elements, with E_F = 0, E_f = −2.611 − (−3.410) = 0.80 ± 0.06 eV. It becomes 0.80 − (−1.63) = 2.43 eV when O-rich and 0.80 − (−0.56) = 1.36 eV when O-poor.

##### Charge −1

VASP printed this energy after each step of the relaxation, in eV, and then these last iterations.

```
   1 F= -.15209353E+04 E0= -.15209300E+04  d E =-.106044E-01  mag=     1.3645
   1 F= -.15214635E+04 E0= -.15214635E+04  d E =-.152146E+04  mag=     1.9845
   2 F= -.15221173E+04 E0= -.15221173E+04  d E =-.152212E+04  mag=     1.9894
   3 F= -.15221700E+04 E0= -.15221700E+04  d E =-.152217E+04  mag=     2.0033
   4 F= -.15222485E+04 E0= -.15222485E+04  d E =-.152225E+04  mag=     2.0006
   5 F= -.15222560E+04 E0= -.15222560E+04  d E =-.152226E+04  mag=     2.0004
   6 F= -.15222663E+04 E0= -.15222663E+04  d E =-.152227E+04  mag=     2.0014
   7 F= -.15222709E+04 E0= -.15222709E+04  d E =-.152227E+04  mag=     1.9997
   8 F= -.15222748E+04 E0= -.15222748E+04  d E =-.152227E+04  mag=     2.0028
   9 F= -.15222795E+04 E0= -.15222795E+04  d E =-.152228E+04  mag=     2.0032
  10 F= -.15222863E+04 E0= -.15222863E+04  d E =-.152229E+04  mag=     2.0009
  11 F= -.15222919E+04 E0= -.15222919E+04  d E =-.152229E+04  mag=     2.0007
  12 F= -.15222986E+04 E0= -.15222986E+04  d E =-.152230E+04  mag=     1.9998
  13 F= -.15223065E+04 E0= -.15223065E+04  d E =-.152231E+04  mag=     1.9974
  14 F= -.15223195E+04 E0= -.15223195E+04  d E =-.152232E+04  mag=     2.0027
  15 F= -.15223255E+04 E0= -.15223255E+04  d E =-.152233E+04  mag=     2.0020
  16 F= -.15223433E+04 E0= -.15223433E+04  d E =-.152234E+04  mag=     1.9989
  17 F= -.15223505E+04 E0= -.15223505E+04  d E =-.152235E+04  mag=     1.9978
  18 F= -.15223651E+04 E0= -.15223651E+04  d E =-.152237E+04  mag=     2.0007
  19 F= -.15223699E+04 E0= -.15223699E+04  d E =-.152237E+04  mag=     2.0019
  20 F= -.15223747E+04 E0= -.15223747E+04  d E =-.152237E+04  mag=     1.9994
  21 F= -.15223758E+04 E0= -.15223758E+04  d E =-.152238E+04  mag=     1.9995
   1 F= -.15223767E+04 E0= -.15223767E+04  d E =-.191963E-16  mag=     2.0000

       N       E                     dE             d eps       ncg     rms          rms(c)
...
DAV:   3    -0.152238427862E+04    0.11197E-01   -0.76932E-02  2072   0.845E-01    0.748E-01
DAV:   4    -0.152237805786E+04    0.62208E-02   -0.19434E-02  2104   0.457E-01    0.335E-01
DAV:   5    -0.152237736838E+04    0.68948E-03   -0.12842E-02  2296   0.282E-01    0.294E-01
DAV:   6    -0.152237693068E+04    0.43770E-03   -0.48960E-03  2128   0.183E-01    0.190E-01
DAV:   7    -0.152237678394E+04    0.14674E-03   -0.26275E-03  1864   0.122E-01    0.140E-01
DAV:   8    -0.152237667373E+04    0.11021E-03   -0.73537E-04  1256   0.833E-02
   1 F= -.15223767E+04 E0= -.15223767E+04  d E =-.191963E-16  mag=     2.0000

  free  energy   TOTEN  =     -1522.37667373 eV
  energy  without entropy=    -1522.37667373  energy(sigma->0) =    -1522.37667373
```

It has 2 electrons more than the nominal charges would give. It started from PET-MAD's structure, with the bonds round one or two ions bent to hold the extra charge, slightly shaken. In 23 steps F fell by 1.44 eV, E0 ended at −1522.3767 eV, and the largest force ended at 0.055 eV/Å. The cell's moment is 2.00 μB. The relaxation and the second sampling of k took 95 min of wall time on 16 CPU cores.

Its atoms are H 1, O 2 to 73, K 74 to 97, V 98 to 103, Nb 104 to 109, Sb 110 to 115 and Ta 116 to 121. These are the relaxed atoms nearest to the defect, and any others that moved far or hold much spin, with the moments that VASP found in their spheres.

| Atom | From the defect (Å) | Offset x, y, z (Å) | Moved (Å) | Moment (μB) |
|---|---|---|---|---|
| H1 (the defect's) | 0.00 | 0.00 0.00 0.00 |  | 0.00 |
| O60 | 0.97 | 0.04 0.05 0.97 | 0.11 | 0.00 |
| O59 | 2.06 | −1.32 −1.31 −0.89 | 0.10 | 0.00 |
| O71 | 2.19 | 1.42 1.43 −0.86 | 0.03 | 0.00 |
| K89 | 2.31 | −1.45 1.52 −0.95 | 0.11 | 0.00 |
| K93 | 2.31 | 1.52 −1.45 −0.96 | 0.13 | 0.00 |
| Nb108 | 2.39 | −1.50 −1.49 1.12 | 0.16 | 0.00 |
| Ta121 | 2.44 | 1.55 1.54 1.09 | 0.15 | 0.00 |
| O57 | 2.85 | 0.02 0.03 −2.85 | 0.06 | 0.00 |
| O61 | 3.00 | 0.00 −2.80 1.08 | 0.03 | 0.00 |
| O49 | 3.01 | −2.81 0.03 1.06 | 0.02 | 0.00 |
| O25 | 3.04 | 0.07 2.85 1.08 | 0.04 | 0.00 |
| O37 | 3.05 | 2.85 0.05 1.08 | 0.02 | 0.00 |
| Sb115 | 3.46 | −1.38 −1.37 −2.86 | 0.04 | 0.00 |
| V103 | 6.94 | −1.15 −1.54 −6.67 | 0.20 | 0.21 |
| V102 | 7.97 | −4.01 1.61 −6.70 | 0.20 | 0.15 |
| V98 | 8.10 | 1.75 −4.12 −6.75 | 0.06 | 0.77 |
| V99 | 8.22 | 4.55 −1.37 −6.71 | 0.02 | 0.77 |

VASP's levels round the last filled one were these, in eV.

```
 spin component 1
 k-point     1 :       0.2300    0.3530    0.2500
  band No.  band energies     occupation
    411       0.5158      1.00000
    412       0.5546      1.00000
    413       0.7097      1.00000
    414       0.7603      1.00000
    415       2.6156      1.00000
    416       2.6776      1.00000
    417       3.2201      0.00000
    418       3.2862      0.00000
    419       3.3332      0.00000
    420       3.4265      0.00000
    421       3.4913      0.00000
    422       3.5475      0.00000
 spin component 2
 k-point     1 :       0.2300    0.3530    0.2500
  band No.  band energies     occupation
    409       0.4185      1.00000
    410       0.4775      1.00000
    411       0.5065      1.00000
    412       0.5528      1.00000
    413       0.7225      1.00000
    414       0.7857      1.00000
    415       3.2732      0.00000
    416       3.3274      0.00000
    417       3.4497      0.00000
    418       3.5106      0.00000
    419       3.5383      0.00000
    420       3.6292      0.00000
```

The mean potential at the atoms differs from the perfect cell's so that −0.064 eV is added to each, and the perfect cell's highest filled level, 0.637 eV, is taken away. The shares are from VASP's projections on the atoms.

| Spin | Band | Level (eV) | Filling | Atoms spanned | Largest shares |
|---|---|---|---|---|---|
| up | 415 | 1.91 | 1.00 | 3.1 | V99 55%, V103 9%, V98 8% |
| up | 416 | 1.98 | 1.00 | 3.5 | V98 51%, V102 10%, V103 6% |
| up | 417 | 2.52 | 0.00 | 7 | V101 29%, V100 21%, V99 10% |
| down | 414 | 0.08 | 1.00 | 12.3 | O18 17%, O68 15%, O65 10% |
| down | 415 | 2.57 | 0.00 | 5.2 | V101 35%, V100 24%, Nb109 6% |

An extra carrier sits on V98, 8.1 Å away, so this state is a polaron at a distance from the defect, and a nearer ion might bind it more strongly.

VASP's potentials at the atoms were these, in eV.

```
       1 -41.0036       2 -76.3166       3 -76.3633       4 -76.4208       5 -76.0828
       6 -76.7856       7 -76.9095       8 -76.4780       9 -76.4938      10 -76.4794
      11 -76.3686      12 -77.2684      13 -76.5557      14 -76.4579      15 -76.4153
      16 -76.3512      17 -76.4808      18 -75.9360      19 -76.8040      20 -76.3464
      21 -76.4184      22 -76.4660      23 -76.4864      24 -76.5855      25 -76.4841
      26 -76.3951      27 -76.4288      28 -76.4753      29 -76.4660      30 -76.8983
      31 -76.9389      32 -76.4808      33 -76.3740      34 -76.4384      35 -76.2565
      36 -76.6522      37 -76.5479      38 -76.3268      39 -76.4035      40 -76.3558
      41 -76.5513      42 -76.9937      43 -76.0024      44 -76.5792      45 -76.4292
      46 -76.3696      47 -76.4159      48 -76.6469      49 -76.5115      50 -76.6648
      51 -76.3340      52 -76.2920      53 -76.4859      54 -76.8850      55 -76.2222
      56 -76.4132      57 -76.5146      58 -76.3792      59 -76.5163      60 -77.9112
      61 -76.4656      62 -76.6893      63 -76.4042      64 -76.3498      65 -76.4095
      66 -76.2673      67 -76.8908      68 -76.2499      69 -76.4630      70 -76.3509
      71 -76.4687      72 -77.1802      73 -76.4980      74 -13.2939      75 -13.0079
      76 -13.0547      77 -13.2865      78 -13.2381      79 -13.0743      80 -13.1397
      81 -13.2973      82 -13.2908      83 -13.0511      84 -13.0242      85 -13.2758
      86 -13.2879      87 -13.0151      88 -13.0316      89 -13.4581      90 -13.3476
      91 -13.0297      92 -13.0832      93 -13.4464      94 -13.3141      95 -13.0159
      96 -12.9889      97 -13.3447      98 -56.8271      99 -56.7618     100 -57.9011
     101 -57.8973     102 -57.5225     103 -57.6126     104 -44.6082     105 -44.8441
     106 -44.5462     107 -44.6380     108 -44.8439     109 -44.7913     110 -96.6651
     111 -96.8709     112 -96.8405     113 -96.8683     114 -96.8638     115 -96.7401
     116 -47.2900     117 -47.3606     118 -47.3674     119 -47.3260     120 -47.1902
     121 -47.5658
```

The point-charge model gives +0.041 eV for the images. Beyond 4.46 Å the 94 far atoms' potentials differ from the model's by −0.140 V, with a scatter of 0.248 V. So E_corr = 0.041 − (−1)(−0.140) = −0.098 eV.

E_defect − E_perfect = −1522.3767 − (−1522.7494) = 0.373 eV.

With the second sampling of k the same atoms gave this.

```
   1 F= -.15224120E+04 E0= -.15224120E+04  d E =-.291203E-12  mag=     2.0000
```

There the difference is −1522.4120 − (−1522.8570) = 0.445 eV. The error bar is √(0.072² + 0.248² + 0.001²), which is rounded to 0.26 eV.

Against the pure elements, with E_F = 0, E_f = 0.373 + (−0.098) − (−3.410) + (−1)(−0.052) = 3.74 ± 0.26 eV. It becomes 3.74 − (−1.63) = 5.37 eV when O-rich and 3.74 − (−0.56) = 4.30 eV when O-poor.

##### Charge −1, another start, started in void 1, away from the host's anions

VASP printed this energy after each step of the relaxation, in eV, and then these last iterations.

```
   1 F= -.15181801E+04 E0= -.15181765E+04  d E =-.721403E-02
   1 F= -.15188418E+04 E0= -.15188386E+04  d E =-.151884E+04
   2 F= -.15192091E+04 E0= -.15192070E+04  d E =-.151921E+04
   3 F= -.15201093E+04 E0= -.15201087E+04  d E =-.152011E+04
   4 F= -.15210193E+04 E0= -.15210190E+04  d E =-.152102E+04
   5 F= -.15210563E+04 E0= -.15210561E+04  d E =-.152106E+04
   6 F= -.15204959E+04 E0= -.15204952E+04  d E =-.152050E+04
   7 F= -.15218599E+04 E0= -.15218597E+04  d E =-.152186E+04
   8 F= -.15218213E+04 E0= -.15218211E+04  d E =-.152182E+04
   9 F= -.15219556E+04 E0= -.15219554E+04  d E =-.152196E+04
  10 F= -.15219607E+04 E0= -.15219605E+04  d E =-.152196E+04
  11 F= -.15219762E+04 E0= -.15219760E+04  d E =-.152198E+04
  12 F= -.15219771E+04 E0= -.15219769E+04  d E =-.152198E+04
  13 F= -.15219793E+04 E0= -.15219792E+04  d E =-.152198E+04
  14 F= -.15219799E+04 E0= -.15219797E+04  d E =-.152198E+04
  15 F= -.15219810E+04 E0= -.15219808E+04  d E =-.152198E+04
  16 F= -.15219822E+04 E0= -.15219820E+04  d E =-.152198E+04
  17 F= -.15219827E+04 E0= -.15219825E+04  d E =-.152198E+04
  18 F= -.15219831E+04 E0= -.15219829E+04  d E =-.152198E+04
   1 F= -.15219834E+04 E0= -.15219831E+04  d E =-.585687E-03

       N       E                     dE             d eps       ncg     rms          rms(c)
...
DAV:   7    -0.152198903534E+04    0.18027E-01   -0.15258E-01  1208   0.904E-01    0.991E-01
DAV:   8    -0.152198631952E+04    0.27158E-02   -0.39371E-02  1208   0.502E-01    0.841E-01
DAV:   9    -0.152198439985E+04    0.19197E-02   -0.26691E-02  1056   0.332E-01    0.469E-01
DAV:  10    -0.152198376699E+04    0.63285E-03   -0.87111E-03  1160   0.226E-01    0.401E-01
DAV:  11    -0.152198340379E+04    0.36320E-03   -0.52316E-03   840   0.136E-01    0.180E-01
DAV:  12    -0.152198343307E+04   -0.29281E-04   -0.14063E-03   608   0.950E-02
   1 F= -.15219834E+04 E0= -.15219831E+04  d E =-.585687E-03

  free  energy   TOTEN  =     -1521.98343307 eV
  energy  without entropy=    -1521.98284739  energy(sigma->0) =    -1521.98314023
```

It started from the perfect crystal's positions, slightly shaken. In 20 steps F fell by 3.80 eV, E0 ended at −1521.9831 eV, and the largest force ended at 0.066 eV/Å. Its electrons are even in number, and this run had no unpaired spins. The relaxation and the second sampling of k took 56 min of wall time on 16 CPU cores.

Its atoms are H 1, O 2 to 73, K 74 to 97, V 98 to 103, Nb 104 to 109, Sb 110 to 115 and Ta 116 to 121. These are the relaxed atoms nearest to the defect, and any others that moved far.

| Atom | From the defect (Å) | Offset x, y, z (Å) | Moved (Å) |
|---|---|---|---|
| H1 (the defect's) | 0.00 | 0.00 0.00 0.00 |  |
| O57 | 0.97 | −0.04 −0.04 −0.97 | 0.15 |
| O71 | 2.10 | 1.35 1.34 0.89 | 0.07 |
| O59 | 2.13 | −1.38 −1.38 0.85 | 0.06 |
| K89 | 2.31 | −1.49 1.48 0.96 | 0.14 |
| K93 | 2.31 | 1.48 −1.50 0.94 | 0.13 |
| Sb115 | 2.38 | −1.50 −1.49 −1.10 | 0.10 |
| Nb109 | 2.44 | 1.53 1.51 −1.15 | 0.18 |
| O60 | 2.86 | 0.00 0.00 2.86 | 0.01 |
| O34 | 3.01 | 2.81 −0.01 −1.07 | 0.03 |
| O22 | 3.01 | 0.00 2.81 −1.09 | 0.03 |
| O58 | 3.01 | −0.03 −2.81 −1.08 | 0.03 |
| O46 | 3.02 | −2.83 −0.01 −1.06 | 0.04 |
| Ta121 | 3.48 | 1.41 1.39 2.86 | 0.02 |

VASP's levels round the last filled one were these, in eV.

```
 k-point     1 :       0.2300    0.3530    0.2500
  band No.  band energies     occupation
    410       0.4319      2.00000
    411       0.5397      2.00000
    412       0.5480      2.00000
    413       0.5619      2.00000
    414       0.7101      2.00000
    415       3.1826      1.99312
    416       3.2590      0.00688
    417       3.3149      0.00000
    418       3.3318      0.00000
    419       3.3874      0.00000
    420       3.4992      0.00000
    421       3.6248      0.00000
```

The mean potential at the atoms differs from the perfect cell's so that −0.059 eV is added to each, and the perfect cell's highest filled level, 0.637 eV, is taken away. The shares are from VASP's projections on the atoms.

| Band | Level (eV) | Filling | Atoms spanned | Largest shares |
|---|---|---|---|---|
| 415 | 2.49 | 1.00 | 12.1 | V101 13%, V103 13%, V99 13% |
| 416 | 2.56 | 0.00 | 11.6 | V102 17%, V98 15%, V99 11% |

The orbital that holds the electron, or part of it, spans 12.1 atoms and lies near the conduction band's edge, so the electron has gone to the band. Another start for this charge left no carrier in a band, and that one counts as the defect's own state. Its cell's energy is 0.39 eV lower than this.

##### Its transition levels

Its lowest states cross where E_F = (3.74 − (−2.20))/2 = 2.97 eV, from +1 to −1.

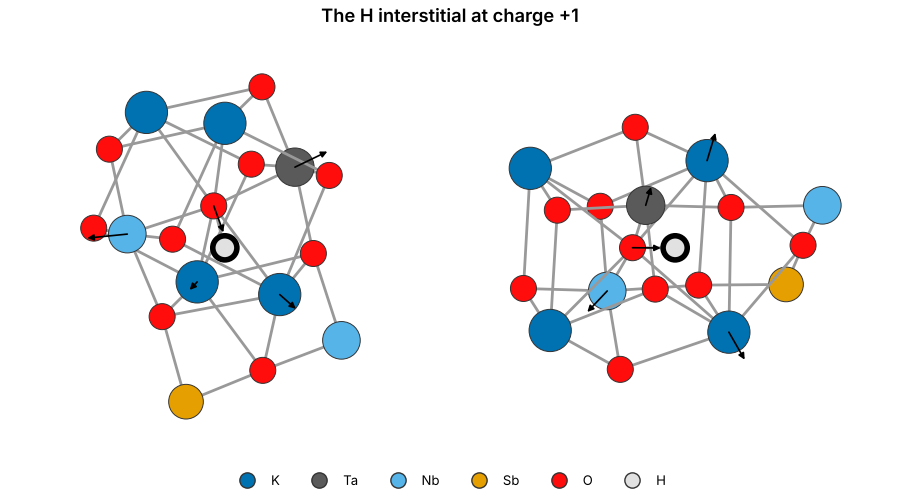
The relaxed atoms within 3.7 Å of the H interstitial at charge +1, in two views. The defect's own atom has a thick black ring. An arrow starts at an atom's new place and shows the move that brought it there, 6 times enlarged, where that is over 0.1 Å.

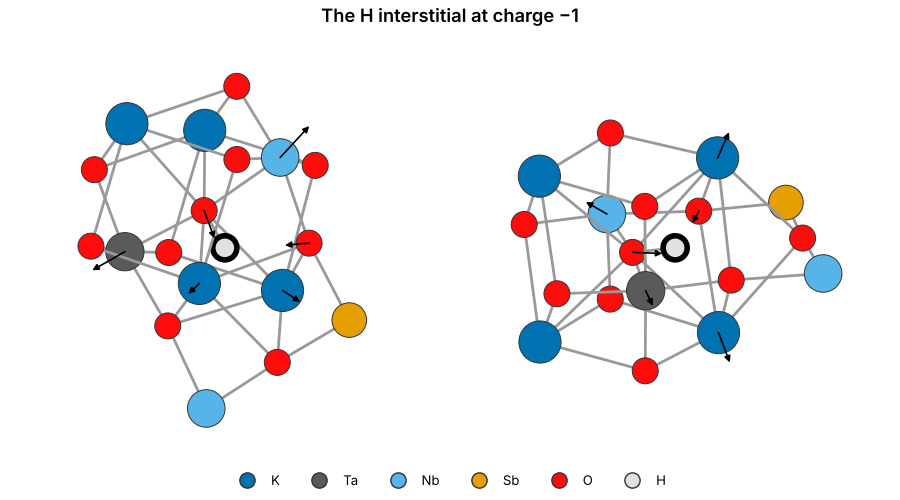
The relaxed atoms within 3.7 Å of the H interstitial at charge −1, in two views. The defect's own atom has a thick black ring. An arrow starts at an atom's new place and shows the move that brought it there, 6 times enlarged, where that is over 0.1 Å.

### All the dopants' energies

| Dopant | Charge | O-rich (eV) | O-poor (eV) | Error bar (eV) |
|---|---|---|---|---|
| Ge-on-V substitute | +1 | 0.84 | 1.81 | 0.05 |
| Ge-on-V substitute | 0 | 1.82 | 2.79 | 0.05 |
| Ge-on-V substitute | −1 | 2.96 | 3.92 | 0.10 |
| Ti-on-Sb substitute | −1 | 1.96 | 2.92 | 0.14 |
| W-on-Sb substitute | +1 | −1.89 | −3.07 | 0.19 |
| W-on-Sb substitute | 0 | 0.98 | −0.20 | 0.08 |
| W-on-Sb substitute | −1 | 3.92 | 2.74 | 0.16 |
| Ba-on-K substitute | +1 | −2.22 | −4.08 | 0.05 |
| Ba-on-K substitute | 0 | 0.80 | −1.06 | 0.07 |
| Ba-on-K substitute | −1 | 3.78 | 1.92 | 0.27 |
| Ti-on-Nb substitute | −1 | 2.01 | 2.98 | 0.07 |
| Ti-on-Ta substitute | −1 | 1.90 | 2.87 | 0.06 |
| H interstitial | +1 | −0.56 | −1.64 | 0.04 |
| H interstitial | 0 | 2.43 | 1.36 | 0.06 |
| H interstitial | −1 | 5.37 | 4.30 | 0.26 |

These are for a Fermi level at the valence band's top. A value that stays negative at the crystal's own Fermi level means that the dopant would alloy with it, or form a compound that wasn't counted.

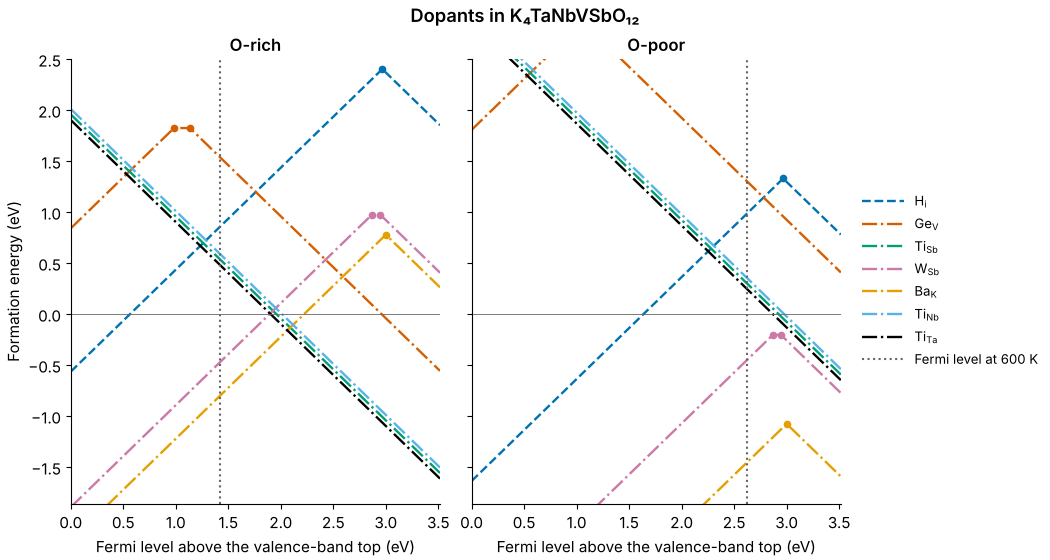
Each dopant's formation energy against the Fermi level, in the lowest of the charge states that gave an energy, under O-rich and O-poor conditions. A line's slope is the charge, and a dot is a transition level. Each dopant is as rich as its element and the binaries that were calculated allow, and its subscript is the site that it takes, or i between the sites. The dotted line is the Fermi level at which the undoped crystal is neutral at 600 K. Lines above 2.5 eV or below −1.9 eV are cut off.

| Dopant | Transition levels (eV above the valence band's top) |
|---|---|
| Ge-on-V substitute | (+1/0) at 0.98 ± 0.05; (0/−1) at 1.13 ± 0.09; at +1 a hole is mainly on a host O |
| Ti-on-Sb substitute | −1 throughout, of the charges tried |
| W-on-Sb substitute | (+1/0) at 2.87 ± 0.12; (0/−1) at 2.95 ± 0.15; at 0 the electron is mainly on a host V |
| Ba-on-K substitute | (+1/−1) at 3.00 ± 0.13; at −1 an electron is mainly on a host V |
| Ti-on-Nb substitute | −1 throughout, of the charges tried |
| Ti-on-Ta substitute | −1 throughout, of the charges tried |
| H interstitial | (+1/−1) at 2.97 ± 0.13; at −1 an electron is mainly on a host V |

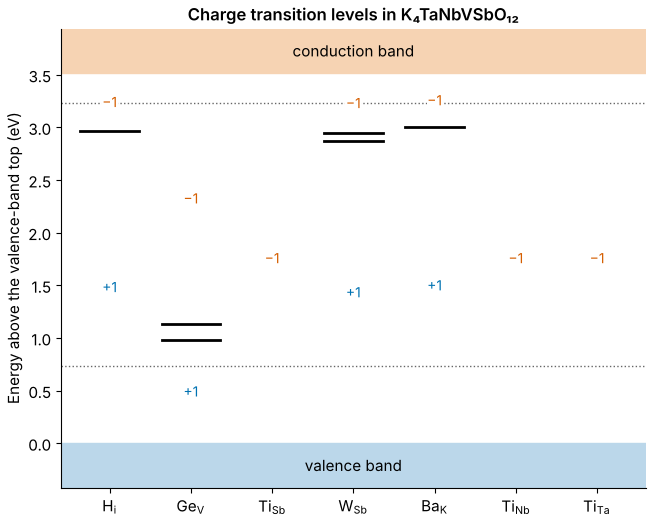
Each dopant's transition levels in the gap, as black bars, with the charge that it takes for a Fermi level between them. Only some charges were tried, so a level can be missing, most of all for a dear defect. One without a bar keeps one of those charges across the gap, and a range too narrow for a label has none. The band edges are HSE06's, and the dotted lines are those of r²SCAN+rVV10.

### What doping would give

For each dopant the neutrality of the crystal was solved again, with 1.0×10¹⁸ of its atoms per cm³ put in whether or not they would dissolve. The native defects reach equilibrium with them at 600 K, and all are then frozen and cooled to 300 K. Where native defects are cheap they take up a dopant's charge, and the carriers stay near the undoped crystal's, which has 7.6×10⁷ holes and under 1 electrons per cm³ when O-rich and under 1 holes and 5.2×10⁸ electrons per cm³ when O-poor. Electrons are taken to trap themselves, by 0.45 ± 0.09 eV with HSE06's edge, and those that have aren't counted as free.

| Dopant | Condition | Fermi level at 600 K (eV) | Commonest native defect (cm⁻³) | Fermi level at 300 K (eV) | Free holes (cm⁻³) | Free electrons (cm⁻³) | Self-trapped carriers (cm⁻³) | The sought free carrier, middle 68% of 150 draws from the error bars |
|---|---|---|---|---|---|---|---|---|
| Ge-on-V substitute | O-rich | 1.20 | Ta-on-Nb antisite, 7.3×10²⁰ | 1.16 | 1.5×10⁰ | under 1 | under 1 | holes, under 1 to 2.5×10¹ |
| Ge-on-V substitute | O-poor | 2.59 | Ta-on-Nb antisite, 7.3×10²⁰ | 2.81 | under 1 | 2.5×10⁸ | 2.7×10¹⁷ | holes, under 1 |
| Ti-on-Sb substitute | O-rich | 1.19 | Ta-on-Nb antisite, 7.3×10²⁰ | 0.57 | 1.5×10¹⁰ | under 1 | under 1 | holes, 7.3×10⁸ to 1.3×10¹¹ |
| Ti-on-Sb substitute | O-poor | 2.59 | Ta-on-Nb antisite, 7.3×10²⁰ | 2.81 | under 1 | 2.5×10⁸ | 2.7×10¹⁷ | holes, under 1 |
| W-on-Sb substitute | O-rich | 1.90 | Ta-on-Nb antisite, 7.3×10²⁰ | 2.36 | under 1 | 6.6×10⁰ | 7.1×10⁹ | electrons, under 1 to 3.7×10¹ |
| W-on-Sb substitute | O-poor | 2.64 | Ta-on-Nb antisite, 7.3×10²⁰ | 2.84 | under 1 | 8.1×10⁸ | 8.7×10¹⁷ | electrons, 1.5×10⁵ to 2.7×10⁸ |
| Ba-on-K substitute | O-rich | 1.90 | Ta-on-Nb antisite, 7.3×10²⁰ | 2.36 | under 1 | 6.6×10⁰ | 7.0×10⁹ | electrons, under 1 to 6.7×10¹ |
| Ba-on-K substitute | O-poor | 2.65 | Ta-on-Nb antisite, 7.3×10²⁰ | 2.85 | under 1 | 1.0×10⁹ | 1.1×10¹⁸ | electrons, 1.5×10⁵ to 4.1×10⁸ |
| Ti-on-Nb substitute | O-rich | 1.19 | Ta-on-Nb antisite, 7.3×10²⁰ | 0.57 | 1.5×10¹⁰ | under 1 | under 1 | holes, 7.3×10⁸ to 1.3×10¹¹ |
| Ti-on-Nb substitute | O-poor | 2.59 | Ta-on-Nb antisite, 7.3×10²⁰ | 2.81 | under 1 | 2.5×10⁸ | 2.7×10¹⁷ | holes, under 1 |
| Ti-on-Ta substitute | O-rich | 1.19 | Ta-on-Nb antisite, 7.3×10²⁰ | 0.57 | 1.5×10¹⁰ | under 1 | under 1 | holes, 7.3×10⁸ to 1.3×10¹¹ |
| Ti-on-Ta substitute | O-poor | 2.59 | Ta-on-Nb antisite, 7.3×10²⁰ | 2.81 | under 1 | 2.5×10⁸ | 2.7×10¹⁷ | holes, under 1 |
| H interstitial | O-rich | 1.90 | Ta-on-Nb antisite, 7.3×10²⁰ | 2.36 | under 1 | 6.6×10⁰ | 7.0×10⁹ | electrons, under 1 to 6.7×10¹ |
| H interstitial | O-poor | 2.65 | Ta-on-Nb antisite, 7.3×10²⁰ | 2.85 | under 1 | 1.0×10⁹ | 1.1×10¹⁸ | electrons, 1.5×10⁵ to 3.7×10⁸ |

### Limits

Each dopant was tried on one site, from one start for each charge, or from two spin states for a second carrier on an anion or in a d shell, and all of hydrogen's charges started from its neutral structure, and −1 was also started in the void furthest from the anions, where it may have bonded to a cation. One that would rather sit elsewhere, or pair with a native defect, could compensate itself, and that wasn't tested. The error bars leave out the cell's size and the functional.
